# Simulated properties of Ho2Re3H18, polymorph S5

The nominal charges in Ho2Re3H18 are Ho +3, Re +4 and H -1. A structure search gave the polymorphs and their orderings their names. “The learned potential” is the interatomic potential of that search. Our DFT code, like VASP, is a plane-wave DFT code. r²SCAN+EpsX is a hybrid whose share of exact exchange is set by the crystal's calculated ε∞. These logs supplement a report on the compound, whose other calculations supply the inputs that aren't derived here.

S5, an ordered state, as relaxed in r²SCAN+rVV10 with no U, in fractional coordinates:
P1; a 4.711, b 8.474, c 9.238, α 74.1, β 88.8, γ 74.5
Ho 0.747 0.780 0.964
Ho 0.407 0.435 0.794
Ho 0.748 0.787 0.484
Ho 0.404 0.434 0.314
Re 0.898 0.386 0.073
Re 0.186 0.831 0.715
Re 0.511 0.116 0.587
Re 0.908 0.380 0.580
Re 0.199 0.822 0.218
Re 0.191 0.111 0.891
H 0.624 0.312 0.029
H 0.783 0.257 0.224
H 0.842 0.113 0.917
H 0.548 0.734 0.750
H 0.877 0.979 0.588
H 0.171 0.475 0.002
H 0.931 0.725 0.743
H 0.330 0.968 0.557
H 0.906 0.513 0.181
H 0.025 0.322 0.792
H 0.193 0.281 0.199
H 0.576 0.522 0.079
H 0.366 0.952 0.056
H 0.798 0.505 0.893
H 0.207 0.709 0.091
H 0.247 0.692 0.885
H 0.572 0.091 0.412
H 0.025 0.958 0.840
H 0.673 0.234 0.679
H 0.153 0.157 0.682
H 0.738 0.234 0.485
H 0.558 0.711 0.214
H 0.862 0.911 0.128
H 0.154 0.497 0.558
H 0.998 0.689 0.292
H 0.050 0.171 0.055
H 0.792 0.525 0.674
H 0.204 0.237 0.472
H 0.522 0.029 0.800
H 0.567 0.501 0.524
H 0.390 0.933 0.288
H 0.890 0.469 0.393
H 0.256 0.712 0.592
H 0.291 0.720 0.397
H 0.443 0.183 0.960
H 0.965 0.965 0.295
Ho has 11 to 15 H at 2.23–2.71 Å (uncounted ones from 2.71); Re has 7 or 8 H at 1.65–1.93 Å (uncounted ones from 2.03).
By those neighbours, the Ho polyhedra share corners, edges and faces with one another and form a three-dimensional network; the Re polyhedra share corners and edges with one another and form chains. All the bonds between cations and anions together form a three-dimensional network.

A calculation below may use another cell or other axes, or relax the structure again.

## Magnetism of Ho2Re3H18, polymorph S5

These runs look for the magnetic ground state. They fix a Hubbard U, try several fillings of the open shells, and go on to compare spin orders where there are any to compare.

Starting structure, polymorph S5, from a relaxation in r²SCAN+rVV10 that was later run again
atoms  volume (Å³ an atom)
46     7.420

Our DFT code, linear response in r²SCAN+U, polymorph S5, in a first state, with U in = Ho 4.0 eV, Re 4.0 eV, cell repeated 2×1×1
Crystal: 92 atoms, lattice volume = 682.653 Å³
Ho (atom 36 and its equivalents): n₀ = 10.0018, χ₀ = -0.0200 eV⁻¹, χ = -0.0197 eV⁻¹, U = 0.683 eV
Ho (atom 37 and its equivalents): n₀ = 10.0028, χ₀ = -0.0191 eV⁻¹, χ = -0.0189 eV⁻¹, U = 0.609 eV
Ho (atom 38 and its equivalents): n₀ = 9.9988, χ₀ = -0.0196 eV⁻¹, χ = -0.0193 eV⁻¹, U = 0.702 eV
Ho (atom 39 and its equivalents): n₀ = 9.9996, χ₀ = -0.0189 eV⁻¹, χ = -0.0187 eV⁻¹, U = 0.581 eV
Re (atom 40 and its equivalents): n₀ = 6.1541, χ₀ = -0.4769 eV⁻¹, χ = -0.1906 eV⁻¹, U = 3.146 eV
Re (atom 41 and its equivalents): n₀ = 6.3052, χ₀ = -0.4562 eV⁻¹, χ = -0.1803 eV⁻¹, U = 3.353 eV
Re (atom 42 and its equivalents): n₀ = 6.3051, χ₀ = -0.5059 eV⁻¹, χ = -0.1847 eV⁻¹, U = 3.429 eV
Re (atom 43 and its equivalents): n₀ = 6.2625, χ₀ = -0.4850 eV⁻¹, χ = -0.1817 eV⁻¹, U = 3.429 eV
(the other sites' lines are left out, though they count in each element's mean)

Mean energy of the shell's filled levels (eV), polymorph S5, and the U at which r²SCAN+U meets HSE06: U in + (HSE06 − at U in) / (at U in + 1 − at U in)
element  measured from                      HSE06   at U in  at U in + 1  U (eV)
Ho       the mean of the filled H s levels  -1.802  -2.217   -2.783       3.27

Our DFT code, linear response in r²SCAN+U, polymorph S5, in the lowest state of the search below, with U in = Ho 3.27 eV, Re 3.3 eV, cell repeated 2×1×1
Crystal: 92 atoms, lattice volume = 682.653 Å³
Ho (atom 36 and its equivalents): n₀ = 10.0089, χ₀ = -0.0269 eV⁻¹, χ = -0.0261 eV⁻¹, U = 1.115 eV
Ho (atom 37 and its equivalents): n₀ = 10.0128, χ₀ = -0.0275 eV⁻¹, χ = -0.0267 eV⁻¹, U = 1.099 eV
Ho (atom 38 and its equivalents): n₀ = 10.0064, χ₀ = -0.0277 eV⁻¹, χ = -0.0267 eV⁻¹, U = 1.258 eV
Ho (atom 39 and its equivalents): n₀ = 10.0068, χ₀ = -0.0259 eV⁻¹, χ = -0.0252 eV⁻¹, U = 1.023 eV
Re (atom 40 and its equivalents): n₀ = 6.1452, χ₀ = -0.4824 eV⁻¹, χ = -0.1914 eV⁻¹, U = 3.149 eV
Re (atom 41 and its equivalents): n₀ = 6.3003, χ₀ = -0.4702 eV⁻¹, χ = -0.1822 eV⁻¹, U = 3.360 eV
Re (atom 42 and its equivalents): n₀ = 6.2974, χ₀ = -0.5227 eV⁻¹, χ = -0.1866 eV⁻¹, U = 3.436 eV
Re (atom 43 and its equivalents): n₀ = 6.2537, χ₀ = -0.4980 eV⁻¹, χ = -0.1833 eV⁻¹, U = 3.434 eV
(the other sites' lines are left out, though they count in each element's mean)

Mean energy of the shell's filled levels (eV), polymorph S5, and the U at which r²SCAN+U meets HSE06: U in + (HSE06 − at U in) / (at U in + 1 − at U in)
element  measured from                      HSE06   at U in  at U in + 1  U (eV)
Ho       the mean of the filled H s levels  -1.802  -1.736   -2.319       3.38

U by element, polymorph S5. The U used comes from the state before the last search, as the mean over that element's sites, and the last column is how far it moves when recalculated in that search's lowest state
element  U used (eV)  from              change (eV)
Ho       3.27         matched to HSE06  0.11
Re       3.3          linear response   0.01

Occupation-matrix control in r²SCAN+U, polymorph S5, Ho with 10 electrons: 48 of 48 starts converged, and the lowest 19 end within 1 meV an ion of each other.

above lowest (eV an ion)  gap (eV)  moments (μB)
0.0000                    1.33      Ho |m| 3.96 to 3.97 Re |m| 0.00 to 0.01

Occupation-matrix control in r²SCAN+U, polymorph S5, Re with 2 electrons on four of the cell's six Re ions, over which the whole cell's energy is shared, while the others start as they last ended: 12 of 12 starts converged, and the lowest 12 end within 1 meV an ion of each other
above lowest (eV an ion)  gap (eV)  moments (μB)
0.0000                    1.32      Ho |m| 3.96 to 3.97 Re |m| 0.00 to 0.01

Occupation-matrix control in r²SCAN+U, polymorph S5, Re with 4 electrons on two of the cell's six Re ions, over which the whole cell's energy is shared, while the others start as they last ended: 9 of 9 starts converged, and the lowest 9 end within 1 meV an ion of each other
above lowest (eV an ion)  gap (eV)  moments (μB)
0.0000                    1.32      Ho |m| 3.96 to 3.97 Re |m| 0.00 to 0.01

U-ramping in r²SCAN+U, polymorph S5
share of U  E (eV)         gap (eV)
0           -111195.66219  0.253
0.1         -111193.40387  0.298
0.2         -111191.16817  0.341
0.4         -111186.75864  0.506
0.6         -111182.42243  0.748
0.8         -111178.1467   1.004
1           -111173.92389  1.301

The routes to the ground state at that U, polymorph S5. Each is named for its start, which the run is free to leave. The fillings tried have the nominal charge's count of electrons, or one within an electron of it. Where none of them beat the state that the search began with, an element's lowest filling is that state's
route                          E (eV)         gap (eV)  moments (μB)
lowest of all                  -111173.94788  1.335     Ho +3.96,-3.96,+3.97,-3.96 Re +0.00,-0.00,-0.00,+0.00,+0.00,-0.00
each element's lowest filling  -111173.94758  1.333     Ho +3.96,+3.96,+3.97,+3.96 Re -0.00,-0.01,-0.00,-0.00,-0.00,-0.00
Our code's search              -111173.94788  1.335     Ho +3.96,-3.96,+3.97,-3.96 Re +0.00,-0.00,-0.00,+0.00,+0.00,-0.00
U-ramping                      -111173.92389  1.301     Ho +3.96,+3.96,+3.97,-3.96 Re -0.00,-0.01,+0.00,-0.00,-0.00,-0.00

Unlike fillings after relaxation of the cell and atoms in r²SCAN+U+D4, polymorph S5. The spin orders are calculated on filling 2
state      atoms  volume (Å³ an atom)  space group  E (eV)         gap (eV)  moments (μB)
filling 1  46     7.554                P1           -111177.0161   1.531     Ho +3.96,+3.96,+3.97,+3.97 Re -0.01,-0.01,-0.00,-0.01,-0.00,-0.00
filling 2  46     7.556                P1           -111177.01955  1.537     Ho +3.96,+3.96,+3.97,+3.97 Re -0.01,-0.01,-0.00,-0.01,-0.00,-0.00

The primitive cell to which the supercells and wavevectors below refer, and its spins, polymorph S5
a =   4.7153   0.0128   0.0564  (Å; length 4.716)
b =   2.2844   8.3098   0.0254  (Å; length 8.618)
c =   0.2927   2.5806   8.8796  (Å; length 9.252)
element  fractional position   moment (μB)
Ho       0.7438 0.7794 0.9684  +3.96
Ho       0.3759 0.4516 0.7918  +3.96
Ho       0.7395 0.7805 0.4873  +3.97
Ho       0.3939 0.4349 0.3176  +3.97

Collinear spin orders in r²SCAN+U, polymorph S5: the lowest 14 of 38, each against parallel spins in its own supercell (rows of the matrix on the primitive cell)
supercell    spins     above parallel (meV a primitive cell)  gap (eV)
100/010/001  udud      -0.200                                 1.54
100/020/001  uuuudddd  -0.148                                 1.53
100/020/001  ududdudu  -0.110                                 1.53
110/020/001  udduduud  -0.107                                 1.54
101/010/002  uudddduu  -0.051                                 1.54
100/011/002  uududdud  -0.011                                 1.53
100/011/002  udduduud  -0.010                                 1.53
100/011/002  uuuudddd  -0.009                                 1.53
100/010/001  uddd      0.033                                  1.53
100/020/001  uuuddddu  0.034                                  1.53
101/010/002  uuuddddu  0.046                                  1.54
100/011/002  uuuddddu  0.049                                  1.53
100/010/001  uuud      0.063                                  1.53
100/011/002  ududdudu  0.074                                  1.53

The order that is called the lowest from here on, polymorph S5
udud in 100/010/001

Our DFT code, HSE06, polymorph S5, the lowest order, run in supercell 100/020/001
Crystal: 92 atoms, lattice volume = 695.110 Å³
Crystal: 92 atoms, la
Magnetization: 0.0000 μB (210.0000 up, 210.0000 down)
Absolute magnetization: 32.4711 μB (∫|ρ↑−ρ↓|, with the PAW one-centre terms)
E sigma→0 (E₀):  -222152.185375 eV

Our DFT code, HSE06, polymorph S5, a rival (uuuudddd in 100/020/001), run in supercell 100/020/001
Crystal: 92 atoms, lattice volume = 695.110 Å³
Magnetization: 0.0000 μB (210.0000 up, 210.0000 down)
Absolute magnetization: 32.4980 μB (∫|ρ↑−ρ↓|, with the PAW one-centre terms)
E sigma→0 (E₀):  -222152.185018 eV

That rival above the lowest order, polymorph S5. It is the closest among the orders that fit one supercell with the lowest, kept their moments before the hybrid and differ from it in the fitted pairs' alignments. The hybrid's difference is rounded to a hundredth of a meV
functional  meV a primitive cell
r²SCAN+U    0.052
HSE06       0.180

No Monte Carlo for polymorph S5, as the fit doesn't determine the couplings: it misses an order that is left out by over two fifths of the rms energy
range of the orders' energies, a spin, over k_B (K): 1.67

The lowest order after its own relaxation in r²SCAN+U+D4, polymorph S5
state         atoms  volume (Å³ an atom)  space group  E (eV)         gap (eV)  moments (μB)
lowest order  46     7.556                P1           -111177.01973  1.541     Ho +3.96,-3.96,+3.97,-3.97 Re +0.00,-0.00,-0.00,+0.00,+0.00,-0.00



Our DFT code, the lowest of the runs with spin–orbit coupling, polymorph S5. Fully relativistic potentials give this energy a zero of its own.
r²SCAN+U gives a shell that isn't half full too little orbital moment, in an f shell by several times, so its orbital and total moments here are unreliable
Magnetization: |M| = 0.0038 μB,  M = (-0.0010, +0.0037, -0.0002) μB
E sigma→0 (E₀):  -110942.733510 eV
--- Hubbard shell moments (per corrected site; Tr N in electrons; μ in μ_B) ---
  shell 0 (Ho): Tr N=10.0082  μ_S=(-0.0000, +0.0000, +3.8868)  μ_L=(-0.0001, -0.0001, +1.0630)  μ=(-0.0002, -0.0000, +4.9498)
  shell 1 (Ho): Tr N=10.0092  μ_S=(+0.0003, +0.0002, -3.8868)  μ_L=(+0.0034, +0.0028, -1.0656)  μ=(+0.0036, +0.0031, -4.9524)
  shell 2 (Ho): Tr N=10.0055  μ_S=(-0.0001, -0.0001, +3.8881)  μ_L=(-0.0014, -0.0008, +1.0618)  μ=(-0.0015, -0.0009, +4.9499)
  shell 3 (Ho): Tr N=10.0041  μ_S=(+0.0001, +0.0002, -3.8898)  μ_L=(+0.0014, +0.0010, -1.0625)  μ=(+0.0015, +0.0011, -4.9524)
  shell 4 (Re): Tr N=6.1439  μ_S=(-0.0000, +0.0000, +0.0011)  μ_L=(+0.0003, +0.0002, +0.0003)  μ=(+0.0003, +0.0002, +0.0014)
  (the other shells' lines are left out)

Our DFT code, high-frequency dielectric tensor by linear response in HSE06, polymorph S5, and the hybrid's share of exact exchange
  6.962   -0.282   -0.172
 -0.286    6.948   -0.114
 -0.171   -0.114    6.643
3 / trace = 3 / 20.553 = 0.146
Our DFT code warned that the k-mesh looks too coarse for this response.

On the structure relaxed in r2SCAN+EpsX+D4, polymorph S5 (46 atoms, P1, 7.456 Å³ an atom). The gaps are between the points of a coarse k-mesh, and so are upper limits
method and order                E (eV)         gap (eV)  net moment (μB)  moments (μB)
r2SCAN+EpsX+D4, lowest order    -111176.81197  2.244     0.0              Ho +3.96,-3.96,+3.97,-3.97 Re -0.00,-0.00,-0.00,+0.00,+0.00,-0.00
r2SCAN+EpsX+D4, parallel spins  -111176.81169  2.229     16.0             Ho +3.96,+3.96,+3.97,+3.97 Re -0.00,-0.01,-0.00,-0.01,-0.00,-0.00
HSE06+D4, lowest order          -111082.76612  2.084     0.0              Ho +3.96,-3.96,+3.96,-3.96 Re -0.00,-0.00,-0.00,+0.00,+0.00,+0.00

The lowest order's own cell after that relaxation, and its moments over 0.3 μB, polymorph S5
a =   4.6985   0.0127   0.0573  (Å; length 4.699)
b =   2.2761   8.2455   0.0395  (Å; length 8.554)
c =   0.2935   2.5753   8.8664  (Å; length 9.238)
element  fractional position   moment (μB)
Ho       0.7419 0.7804 0.9666  +3.96
Ho       0.3770 0.4501 0.7932  -3.96
Ho       0.7392 0.7807 0.4846  +3.97
Ho       0.4023 0.4336 0.3176  -3.97

### Limits

An order is the lowest only among the collinear ones that were tried, and on the one state of the open shells that they started from. Any temperature is for classical spins with fitted couplings. For an open f shell that isn't half filled, those leave out the shell's large anisotropy, and the temperature is no prediction.

## Thermal expansion and heat capacity of polymorph S5

The phonons here are calculated in the learned interatomic potential that was used for the structure search.

A harmonic crystal doesn't expand. A real one does because its frequencies change with strain, so that straining it can lower the phonons' free energy at the cost of some elastic energy. Two routes are taken. The first expands to first order about the static structure, which gives every direction. The second finds the least of the free energy over several volumes, which also gives the bulk modulus against temperature, but it keeps the static shape of the cell at each volume. Neither includes the change of frequency that the phonons' own amplitudes bring.

### Polymorph S5

The structure (P1, 46 atoms) was taken from DFT and relaxed again in the learned potential, since phonons need a structure at rest in the forces that are used. Its volume went from 7.419 to 7.371 Å³ per atom, a change of −0.6%, and the furthest that an atom moved within the cell was 0.121 Å. The conventional cell is then a = 4.697, b = 8.461 and c = 9.207 Å, with α = 74.3°, β = 88.9° and γ = 74.6°.

The force constants come from moving each of the 46 atoms of the primitive cell by ±0.02 Å along three axes, in a supercell of 690 atoms whose shortest repeat is 18.2 Å. On a mesh of 10×6×6 wave vectors, which avoids Γ, the frequencies reach 64.41 THz and average 28.20 THz. The lowest is 0.34 THz, so none is imaginary.

The mesh's modes are spread as follows, per atom of the crystal. Each mode is divided among the elements by their shares of its kinetic energy.

| Frequency (THz) | All | H | Ho | Re |
| --- | --- | --- | --- | --- |
| 0.00 to 2.15 | 0.1291 | 0.0024 | 0.0870 | 0.0398 |
| 2.15 to 4.29 | 0.4083 | 0.0094 | 0.1617 | 0.2372 |
| 4.29 to 6.44 | 0.1147 | 0.0030 | 0.0092 | 0.1026 |
| 8.59 to 10.74 | 0.0597 | 0.0578 | 0.0007 | 0.0012 |
| 10.74 to 12.88 | 0.0708 | 0.0692 | 0.0006 | 0.0010 |
| 12.88 to 15.03 | 0.0987 | 0.0974 | 0.0005 | 0.0008 |
| 15.03 to 17.18 | 0.1042 | 0.1034 | 0.0002 | 0.0006 |
| 17.18 to 19.32 | 0.1180 | 0.1173 | 0.0002 | 0.0005 |
| 19.32 to 21.47 | 0.1452 | 0.1441 | 0.0002 | 0.0008 |
| 21.47 to 23.62 | 0.1077 | 0.1071 | 0.0001 | 0.0005 |
| 23.62 to 25.77 | 0.1394 | 0.1387 | 0.0001 | 0.0006 |
| 25.77 to 27.91 | 0.1791 | 0.1782 | 0.0001 | 0.0007 |
| 27.91 to 30.06 | 0.1675 | 0.1670 | 0.0001 | 0.0005 |
| 30.06 to 32.21 | 0.1511 | 0.1507 | 0.0001 | 0.0003 |
| 32.21 to 34.35 | 0.0935 | 0.0933 | 0.0000 | 0.0001 |
| 34.35 to 36.50 | 0.0522 | 0.0519 | 0.0000 | 0.0003 |
| 36.50 to 38.65 | 0.0783 | 0.0779 | 0.0000 | 0.0003 |
| 38.65 to 40.80 | 0.0217 | 0.0217 | 0.0000 | 0.0001 |
| 42.94 to 45.09 | 0.0217 | 0.0216 | 0.0000 | 0.0001 |
| 45.09 to 47.24 | 0.0217 | 0.0217 | 0.0000 | 0.0001 |
| 47.24 to 49.38 | 0.0505 | 0.0503 | 0.0000 | 0.0002 |
| 49.38 to 51.53 | 0.0365 | 0.0363 | 0.0000 | 0.0002 |
| 51.53 to 53.68 | 0.0435 | 0.0433 | 0.0000 | 0.0001 |
| 53.68 to 55.82 | 0.0261 | 0.0260 | 0.0000 | 0.0001 |
| 55.82 to 57.97 | 0.1227 | 0.1216 | 0.0000 | 0.0011 |
| 57.97 to 60.12 | 0.0860 | 0.0856 | 0.0000 | 0.0004 |
| 60.12 to 62.27 | 0.2087 | 0.2080 | 0.0000 | 0.0007 |
| 62.27 to 64.41 | 0.1435 | 0.1430 | 0.0000 | 0.0005 |

#### Heat capacity and entropy

With x = hν/kT, a mode adds k·x²eˣ/(eˣ − 1)² to the heat capacity, k[x/(eˣ − 1) − ln(1 − e⁻ˣ)] to the entropy, and hν/2 + kT ln(1 − e⁻ˣ) to the free energy. These are averaged over the mesh, and given per atom. The mean square frequency is 1197.97 THz², which corresponds to a Debye temperature of (h/k)·√(5⟨ν²⟩/3) = 2144 K.

| T (K) | Free energy (meV) | Energy (meV) | Entropy (k) | Cv (k) | Cv (J/(g K)) |
| --- | --- | --- | --- | --- | --- |
| 0 | 174.95 | 174.95 | 0.0000 | 0.0000 | 0.0000 |
| 30 | 174.90 | 175.06 | 0.0607 | 0.1512 | 0.0319 |
| 40 | 174.83 | 175.23 | 0.1174 | 0.2462 | 0.0519 |
| 50 | 174.70 | 175.48 | 0.1815 | 0.3281 | 0.0692 |
| 75 | 174.13 | 176.35 | 0.3439 | 0.4701 | 0.0992 |
| 100 | 173.23 | 177.47 | 0.4925 | 0.5625 | 0.1186 |
| 125 | 172.02 | 178.77 | 0.6264 | 0.6402 | 0.1350 |
| 150 | 170.54 | 180.23 | 0.7499 | 0.7169 | 0.1512 |
| 200 | 166.81 | 183.67 | 0.9781 | 0.8799 | 0.1856 |
| 250 | 162.13 | 187.82 | 1.1928 | 1.0503 | 0.2215 |
| 300 | 156.54 | 192.71 | 1.3991 | 1.2169 | 0.2567 |
| 350 | 150.08 | 198.29 | 1.5986 | 1.3732 | 0.2896 |
| 400 | 142.77 | 204.53 | 1.7915 | 1.5170 | 0.3200 |
| 450 | 134.65 | 211.35 | 1.9778 | 1.6482 | 0.3477 |
| 500 | 125.74 | 218.71 | 2.1578 | 1.7675 | 0.3728 |
| 600 | 105.66 | 234.86 | 2.4988 | 1.9732 | 0.4162 |
| 700 | 82.74 | 252.61 | 2.8160 | 2.1407 | 0.4515 |
| 800 | 57.19 | 271.66 | 3.1111 | 2.2763 | 0.4801 |
| 900 | 29.18 | 291.77 | 3.3857 | 2.3858 | 0.5032 |
| 1000 | −1.11 | 312.72 | 3.6419 | 2.4747 | 0.5220 |

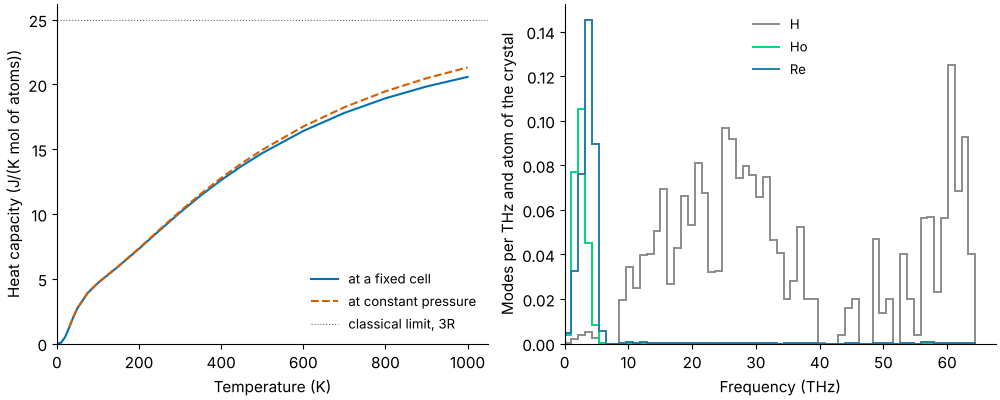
The lattice's heat capacity in S5 (left), and the density of the phonons from which it comes, divided among the elements by their shares of each mode's kinetic energy (right).

#### Stiffness

The cell was strained by ±0.6% in each of the six Voigt directions, with shears as engineering strains, and its atoms were relaxed each time. x, y and z are the Cartesian axes in which the conventional cell's unit vectors are a = (1.000, 0.000, −0.001), b = (0.266, 0.964, −0.002), c = (0.021, 0.277, 0.961). Stresses are in GPa, and positive in tension.

| Strain | xx | yy | zz | yz | xz | xy | Energy (meV/atom) | Largest shift (Å) |
| --- | --- | --- | --- | --- | --- | --- | --- | --- |
| +xx | 0.907 | 0.346 | 0.273 | −0.006 | 0.023 | −0.005 | 0.127 | 0.014 |
| −xx | −0.938 | −0.354 | −0.285 | 0.003 | −0.025 | 0.004 | 0.130 | 0.014 |
| +yy | 0.342 | 0.877 | 0.287 | 0.020 | −0.079 | −0.001 | 0.124 | 0.018 |
| −yy | −0.358 | −0.911 | −0.300 | −0.021 | 0.083 | −0.007 | 0.126 | 0.018 |
| +zz | 0.272 | 0.290 | 0.926 | 0.003 | −0.052 | −0.017 | 0.130 | 0.019 |
| −zz | −0.286 | −0.297 | −0.962 | −0.006 | 0.055 | 0.016 | 0.134 | 0.019 |
| +yz | −0.006 | 0.019 | 0.001 | 0.289 | 0.026 | −0.022 | 0.041 | 0.013 |
| −yz | 0.003 | −0.022 | −0.008 | −0.292 | −0.023 | 0.019 | 0.042 | 0.013 |
| +xz | 0.019 | −0.082 | −0.059 | 0.024 | 0.251 | 0.032 | 0.036 | 0.014 |
| −xz | −0.028 | 0.080 | 0.049 | −0.025 | −0.252 | −0.035 | 0.036 | 0.013 |
| +xy | −0.006 | 0.001 | −0.018 | −0.022 | 0.034 | 0.246 | 0.035 | 0.018 |
| −xy | 0.002 | −0.006 | 0.015 | 0.020 | −0.034 | −0.250 | 0.036 | 0.018 |

Each column of the stiffness is the difference between two such stresses over 0.012. So C₁₁ = (0.907 − (−0.938))/0.012 = 153.8 GPa. Making the matrix symmetric and giving it the relaxed structure's symmetry changes no entry by more than 0.1 GPa.

| C (GPa) | xx | yy | zz | yz | xz | xy |
| --- | --- | --- | --- | --- | --- | --- |
| xx | 153.8 | 58.3 | 46.5 | −0.7 | 4.0 | −0.7 |
| yy | 58.3 | 149.1 | 48.9 | 3.4 | −13.5 | 0.5 |
| zz | 46.5 | 48.9 | 157.4 | 0.7 | −8.9 | −2.8 |
| yz | −0.7 | 3.4 | 0.7 | 48.4 | 4.1 | −3.5 |
| xz | 4.0 | −13.5 | −8.9 | 4.1 | 41.9 | 5.6 |
| xy | −0.7 | 0.5 | −2.8 | −3.5 | 5.6 | 41.3 |

Its least eigenvalue is 32.1 GPa, so it resists every strain. Its inverse is the compliance S, and one over the sum of S's upper left nine entries is the static bulk modulus under even pressure, 84.2 GPa.

#### Grüneisen parameters

The force constants were calculated again in each of the twelve strained cells. A mode with eigenvector e and angular frequency ω then has γᵢ = −⟨e|∂D/∂εᵢ|e⟩/(2ω²) = −∂ln ω/∂εᵢ, where D is the dynamical matrix, and its volume parameter is the mean of γ along x, y and z. The optical modes at Γ are these. Modes within 0.005 THz share their mean. No separate long-range electric term is added to the phonons, so the splitting of longitudinal from transverse optical modes is missing at Γ and rough near it.

| Mode | THz | Mostly | γ xx | γ yy | γ zz | γ volume |
| --- | --- | --- | --- | --- | --- | --- |
| 4 | 1.56 | Ho 78% | 3.73 | 2.81 | 2.83 | 3.12 |
| 5 | 1.77 | Ho 88% | 3.34 | 0.23 | 1.83 | 1.80 |
| 6 | 2.05 | Ho 79% | 2.56 | 1.53 | 1.89 | 1.99 |
| 7 | 2.13 | Ho 51% | 2.93 | 0.79 | 1.43 | 1.72 |
| 8 | 2.17 | Ho 74% | 2.18 | 0.85 | 2.41 | 1.82 |
| 9 | 2.31 | Ho 50% | 0.98 | 0.88 | 1.45 | 1.11 |
| 10 | 2.34 | Ho 61% | 1.22 | 1.38 | 1.54 | 1.38 |
| 11 | 2.43 | Ho 51% | 1.19 | 1.44 | 1.45 | 1.36 |
| 12 | 2.64 | Re 56% | 2.08 | 1.81 | 1.31 | 1.74 |
| 13 | 2.67 | Re 63% | 2.02 | 2.06 | 1.43 | 1.84 |
| 14 | 2.76 | Re 58% | 1.49 | 1.44 | 1.31 | 1.41 |
| 15 | 2.91 | Ho 63% | 1.02 | 1.66 | 0.94 | 1.20 |
| 16 | 3.03 | Ho 49% | 1.19 | 1.20 | 1.70 | 1.36 |
| 17 | 3.15 | Ho 53% | 0.91 | 2.56 | 0.91 | 1.46 |
| 18 | 3.39 | Re 53% | 1.07 | 1.00 | 1.43 | 1.17 |
| 19 | 3.46 | Re 64% | 1.42 | 1.68 | 2.09 | 1.73 |
| 20 | 3.61 | Re 65% | 1.07 | 1.31 | 1.34 | 1.24 |
| 21 | 3.72 | Re 63% | 0.77 | 2.07 | 0.93 | 1.26 |
| 22 | 3.94 | Re 65% | 1.04 | 0.91 | 1.35 | 1.10 |
| 23 | 4.06 | Re 82% | 1.32 | 1.03 | 1.04 | 1.13 |
| 24 | 4.15 | Re 68% | 0.43 | 1.59 | 0.48 | 0.83 |
| 25 | 4.22 | Re 79% | 0.53 | 0.73 | 0.96 | 0.74 |
| 26 | 4.49 | Re 91% | 0.75 | 1.31 | 0.83 | 0.96 |
| 27 | 4.55 | Re 95% | 0.81 | 0.98 | 1.46 | 1.09 |
| 28 | 4.85 | Re 96% | 0.80 | 1.38 | 1.20 | 1.13 |
| 29 | 5.16 | Re 86% | 0.47 | 0.91 | 1.22 | 0.86 |
| 30 | 5.46 | Re 96% | 0.88 | 2.05 | 0.37 | 1.10 |
| 31 | 9.53 | H 98% | 1.02 | 0.69 | −1.06 | 0.22 |
| 32 | 10.42 | H 96% | 0.54 | −0.15 | 0.08 | 0.16 |
| 33 | 10.78 | H 98% | 1.31 | 0.49 | −0.39 | 0.47 |
| 34 | 11.43 | H 98% | 1.53 | 1.52 | 0.54 | 1.20 |
| 35 | 12.20 | H 98% | 0.65 | 0.59 | 1.28 | 0.84 |
| 36 | 12.56 | H 97% | 0.77 | 0.45 | 1.35 | 0.86 |
| 37 | 13.09 | H 98% | 0.82 | 1.42 | 1.36 | 1.20 |
| 38 | 13.72 | H 99% | 0.69 | 1.51 | 0.99 | 1.06 |
| 39 | 13.94 | H 98% | −0.07 | 0.50 | 0.05 | 0.16 |
| 40 | 14.27 | H 99% | 1.48 | 1.70 | 0.77 | 1.32 |
| 41 | 14.95 | H 99% | 0.36 | 1.31 | 0.40 | 0.69 |
| 42 | 15.56 | H 99% | 0.46 | 2.06 | 1.26 | 1.26 |
| 43 | 15.99 | H 99% | 0.97 | 1.14 | 1.35 | 1.15 |
| 44 | 16.06 | H 99% | 1.07 | 1.36 | 1.20 | 1.21 |
| 45 | 16.88 | H 99% | 0.24 | 1.29 | 1.10 | 0.88 |
| 46 | 17.07 | H 99% | 0.20 | 1.58 | 0.55 | 0.78 |
| 47 | 17.68 | H 99% | 0.71 | 0.86 | 1.15 | 0.90 |
| 48 | 18.14 | H 100% | 0.60 | 0.90 | 1.15 | 0.89 |
| 49 | 18.60 | H 100% | 0.39 | 1.71 | 1.11 | 1.07 |
| 50 | 18.93 | H 99% | 0.62 | 1.33 | 0.88 | 0.94 |
| 51 | 19.24 | H 99% | 0.43 | 2.24 | 0.85 | 1.17 |
| 52 | 19.70 | H 99% | 0.61 | 1.43 | 0.54 | 0.86 |
| 53 | 20.04 | H 99% | 1.09 | 0.65 | 1.02 | 0.92 |
| 54 | 20.49 | H 99% | 0.31 | 0.69 | 0.27 | 0.42 |
| 55 | 20.67 | H 99% | 0.54 | 0.80 | 0.43 | 0.59 |
| 56 | 21.13 | H 100% | 0.45 | 1.01 | 0.42 | 0.62 |
| 57 | 21.33 | H 99% | 0.82 | 0.84 | 0.60 | 0.75 |
| 58 | 21.39 | H 99% | 0.29 | 1.40 | 0.72 | 0.80 |
| 59 | 21.56 | H 99% | 0.40 | 0.84 | 0.36 | 0.54 |
| 60 | 21.71 | H 99% | 0.56 | 1.47 | 0.45 | 0.82 |
| 61 | 22.56 | H 99% | 0.38 | 1.27 | 0.54 | 0.73 |
| 62 | 22.93 | H 100% | −0.05 | 0.27 | 0.71 | 0.31 |
| 63 | 23.50 | H 100% | 0.51 | 0.95 | 0.99 | 0.82 |
| 64 | 24.05 | H 99% | 0.13 | 0.44 | 0.76 | 0.44 |
| 65 | 24.85 | H 99% | 0.39 | 0.49 | 0.71 | 0.53 |
| 66 | 25.11 | H 99% | 0.57 | 0.65 | 0.75 | 0.65 |
| 67 | 25.30 | H 99% | 0.33 | 0.33 | 0.68 | 0.45 |
| 68 | 25.45 | H 100% | 0.29 | 0.89 | 0.62 | 0.60 |
| 69 | 25.84 | H 99% | 0.22 | 0.56 | 0.64 | 0.48 |
| 70 | 25.89 | H 99% | 0.99 | 0.55 | 0.53 | 0.69 |
| 71 | 26.01 | H 99% | 0.63 | 0.93 | 0.50 | 0.69 |
| 72 | 26.37 | H 99% | 0.73 | 0.43 | 0.71 | 0.62 |
| 73 | 26.52 | H 100% | 0.58 | 0.61 | 0.58 | 0.59 |
| 74 | 26.96 | H 99% | 0.64 | 0.32 | 0.68 | 0.55 |
| 75 | 27.41 | H 100% | 0.48 | 0.69 | 0.53 | 0.57 |
| 76 | 27.68 | H 100% | 0.36 | 0.83 | 0.82 | 0.67 |
| 77 | 27.83 | H 100% | 0.43 | 0.66 | 0.82 | 0.64 |
| 78 | 28.06 | H 100% | 0.44 | 1.19 | 0.67 | 0.77 |
| 79 | 28.31 | H 100% | 0.51 | 0.08 | 0.45 | 0.34 |
| 80 | 28.58 | H 100% | 0.43 | 0.32 | 0.60 | 0.45 |
| 81 | 28.64 | H 100% | 0.76 | 0.78 | 0.53 | 0.69 |
| 82 | 29.17 | H 100% | 0.44 | 0.45 | 0.93 | 0.61 |
| 83 | 29.67 | H 99% | 0.86 | 1.68 | 0.27 | 0.94 |
| 84 | 29.88 | H 100% | 0.70 | 0.94 | 0.36 | 0.66 |
| 85 | 30.08 | H 100% | 0.62 | 0.65 | 0.64 | 0.64 |
| 86 | 30.27 | H 100% | 0.49 | 0.60 | 0.76 | 0.62 |
| 87 | 30.64 | H 100% | 0.70 | 1.38 | 0.29 | 0.79 |
| 88 | 30.90 | H 100% | 0.44 | 0.85 | 0.27 | 0.52 |
| 89 | 31.51 | H 100% | 0.34 | 0.38 | 0.41 | 0.38 |
| 90 | 31.64 | H 100% | 0.41 | 0.56 | 0.36 | 0.44 |
| 91 | 31.87 | H 100% | 0.50 | 1.07 | 0.70 | 0.76 |
| 92 | 32.09 | H 100% | 0.30 | 0.32 | 0.40 | 0.34 |
| 93 | 32.55 | H 100% | 0.59 | 0.74 | 0.82 | 0.72 |
| 94 | 32.91 | H 100% | 0.48 | 0.36 | 0.64 | 0.49 |
| 95 | 33.32 | H 100% | 0.74 | 0.27 | 0.31 | 0.44 |
| 96 | 33.69 | H 100% | 0.54 | 0.15 | 0.45 | 0.38 |
| 97 | 34.89 | H 99% | 0.99 | 0.78 | 0.77 | 0.85 |
| 98 | 36.17 | H 100% | 0.85 | 1.20 | 0.99 | 1.02 |
| 99 | 36.38 | H 100% | 0.79 | 0.74 | 1.02 | 0.85 |
| 100 | 36.81 | H 99% | 0.79 | 1.03 | 0.62 | 0.82 |
| 101 | 37.11 | H 99% | 0.40 | 2.08 | 1.30 | 1.26 |
| 102 | 38.45 | H 100% | 0.59 | 0.45 | 0.54 | 0.53 |
| 103 | 39.64 | H 100% | 0.15 | 0.38 | 0.89 | 0.47 |
| 104 | 44.02 | H 100% | 0.78 | 0.02 | 0.08 | 0.29 |
| 105 | 46.15 | H 100% | 0.48 | −0.18 | 0.13 | 0.14 |
| 106 | 48.96 | H 100% | 0.15 | 0.44 | 0.45 | 0.35 |
| 107 | 49.09 | H 100% | 0.46 | −0.14 | 0.39 | 0.24 |
| 108 | 49.36 | H 100% | 0.83 | −1.01 | 0.49 | 0.10 |
| 109 | 50.60 | H 100% | 0.00 | 0.58 | −0.02 | 0.19 |
| 110 | 53.35 | H 100% | 0.83 | 0.05 | −0.02 | 0.29 |
| 111 | 53.60 | H 100% | 0.10 | 0.27 | 0.60 | 0.32 |
| 112 | 53.73 | H 100% | 0.75 | 0.05 | 0.02 | 0.27 |
| 113 | 55.83 | H 100% | 0.94 | 0.24 | 0.08 | 0.42 |
| 114 | 56.36 | H 99% | 0.29 | 0.31 | 0.24 | 0.28 |
| 115 | 56.82 | H 99% | 0.32 | 0.17 | 0.36 | 0.28 |
| 116 | 56.87 | H 99% | 0.34 | 0.17 | 0.42 | 0.31 |
| 117 | 57.28 | H 99% | 0.30 | 0.20 | 0.50 | 0.33 |
| 118 | 57.60 | H 99% | 0.23 | 0.17 | 0.40 | 0.27 |
| 119 | 58.74 | H 100% | 0.41 | 0.19 | 0.17 | 0.26 |
| 120 | 59.32 | H 100% | 0.03 | 0.33 | 0.78 | 0.38 |
| 121 | 59.68 | H 99% | 0.35 | 0.31 | 0.26 | 0.31 |
| 122 | 59.97 | H 100% | 0.46 | 0.08 | 0.22 | 0.25 |
| 123 | 60.02 | H 99% | 0.39 | 0.12 | 0.07 | 0.19 |
| 124 | 60.29 | H 99% | 0.59 | 0.21 | 0.14 | 0.31 |
| 125 | 60.47 | H 100% | 0.21 | 0.22 | 0.33 | 0.25 |
| 126 | 60.60 | H 100% | 0.20 | 0.22 | 0.39 | 0.27 |
| 127 | 60.83 | H 100% | 0.16 | 0.18 | 0.29 | 0.21 |
| 128 | 61.05 | H 100% | 0.35 | 0.29 | 0.22 | 0.29 |
| 129 | 61.48 | H 100% | 0.43 | 0.11 | 0.19 | 0.24 |
| 130 | 61.84 | H 100% | 0.42 | 0.24 | 0.13 | 0.26 |
| 131 | 62.20 | H 100% | 0.20 | 0.27 | 0.15 | 0.21 |
| 132 | 62.41 | H 100% | 0.12 | 0.06 | 0.31 | 0.17 |
| 133 | 62.49 | H 100% | 0.30 | −0.11 | 0.21 | 0.13 |
| 134 | 62.85 | H 100% | 0.35 | 0.29 | 0.16 | 0.27 |
| 135 | 62.90 | H 100% | 0.13 | 0.31 | 0.27 | 0.24 |
| 136 | 63.27 | H 100% | 0.41 | 0.10 | 0.26 | 0.26 |
| 137 | 64.08 | H 100% | 0.23 | 0.24 | 0.04 | 0.17 |
| 138 | 64.40 | H 100% | 0.07 | 0.15 | 0.68 | 0.30 |

Over the whole mesh, with the branches numbered by frequency at each wave vector:

| Branch | Range (THz) | Mean γ | Its standard deviation | Heat capacity at 300 K (k) | Mostly |
| --- | --- | --- | --- | --- | --- |
| 1 | 0.34 to 1.43 | 1.55 | 0.35 | 0.997 | Ho 68% |
| 2 | 0.35 to 1.79 | 1.34 | 0.35 | 0.996 | Ho 62% |
| 3 | 0.59 to 1.90 | 1.55 | 0.34 | 0.994 | Ho 66% |
| 4 | 1.44 to 2.06 | 1.65 | 0.41 | 0.993 | Ho 72% |
| 5 | 1.67 to 2.20 | 1.63 | 0.30 | 0.992 | Ho 73% |
| 6 | 1.77 to 2.33 | 1.54 | 0.29 | 0.991 | Ho 70% |
| 7 | 1.85 to 2.41 | 1.37 | 0.28 | 0.990 | Ho 68% |
| 8 | 2.05 to 2.51 | 1.35 | 0.33 | 0.989 | Ho 70% |
| 9 | 2.18 to 2.61 | 1.35 | 0.33 | 0.987 | Ho 66% |
| 10 | 2.28 to 2.71 | 1.16 | 0.28 | 0.986 | Ho 61% |
| 11 | 2.39 to 2.83 | 1.24 | 0.30 | 0.985 | Ho 59% |
| 12 | 2.58 to 2.97 | 1.35 | 0.30 | 0.984 | Ho 56% |
| 13 | 2.68 to 3.08 | 1.52 | 0.27 | 0.982 | Re 50% |
| 14 | 2.77 to 3.27 | 1.39 | 0.23 | 0.981 | Re 63% |
| 15 | 2.88 to 3.38 | 1.36 | 0.24 | 0.979 | Re 64% |
| 16 | 2.96 to 3.48 | 1.34 | 0.17 | 0.978 | Re 64% |
| 17 | 3.15 to 3.54 | 1.33 | 0.12 | 0.976 | Re 65% |
| 18 | 3.30 to 3.61 | 1.32 | 0.12 | 0.975 | Re 67% |
| 19 | 3.41 to 3.72 | 1.28 | 0.15 | 0.973 | Re 70% |
| 20 | 3.55 to 3.81 | 1.13 | 0.13 | 0.972 | Re 72% |
| 21 | 3.71 to 3.89 | 1.04 | 0.15 | 0.970 | Re 74% |
| 22 | 3.83 to 3.99 | 1.03 | 0.14 | 0.968 | Re 75% |
| 23 | 3.96 to 4.09 | 1.09 | 0.11 | 0.966 | Re 80% |
| 24 | 4.03 to 4.27 | 0.99 | 0.12 | 0.964 | Re 80% |
| 25 | 4.12 to 4.37 | 1.08 | 0.08 | 0.962 | Re 83% |
| 26 | 4.33 to 4.53 | 1.00 | 0.08 | 0.960 | Re 87% |
| 27 | 4.43 to 4.66 | 1.00 | 0.08 | 0.957 | Re 85% |
| 28 | 4.61 to 4.86 | 1.15 | 0.06 | 0.954 | Re 91% |
| 29 | 4.84 to 5.15 | 1.01 | 0.09 | 0.948 | Re 91% |
| 30 | 5.19 to 5.46 | 1.03 | 0.09 | 0.942 | Re 94% |
| 31 | 9.40 to 9.61 | 0.65 | 0.19 | 0.828 | H 97% |
| 32 | 9.89 to 10.45 | 0.20 | 0.52 | 0.806 | H 96% |
| 33 | 10.19 to 10.85 | 0.57 | 0.47 | 0.793 | H 97% |
| 34 | 11.12 to 11.65 | 0.98 | 0.09 | 0.764 | H 98% |
| 35 | 11.91 to 12.59 | 0.88 | 0.21 | 0.730 | H 97% |
| 36 | 12.47 to 12.85 | 0.73 | 0.17 | 0.718 | H 98% |
| 37 | 13.00 to 13.34 | 1.02 | 0.14 | 0.701 | H 98% |
| 38 | 13.56 to 13.98 | 0.60 | 0.15 | 0.679 | H 98% |
| 39 | 13.89 to 14.60 | 0.95 | 0.25 | 0.658 | H 99% |
| 40 | 14.29 to 14.89 | 1.05 | 0.14 | 0.647 | H 99% |
| 41 | 14.80 to 15.33 | 0.76 | 0.21 | 0.631 | H 99% |
| 42 | 15.26 to 15.74 | 1.18 | 0.15 | 0.613 | H 99% |
| 43 | 15.70 to 16.04 | 1.14 | 0.19 | 0.600 | H 99% |
| 44 | 15.91 to 16.09 | 1.17 | 0.11 | 0.595 | H 99% |
| 45 | 16.55 to 16.91 | 0.95 | 0.04 | 0.568 | H 99% |
| 46 | 17.00 to 17.41 | 0.84 | 0.19 | 0.551 | H 99% |
| 47 | 17.55 to 17.84 | 0.95 | 0.06 | 0.534 | H 99% |
| 48 | 17.95 to 18.46 | 0.92 | 0.07 | 0.514 | H 99% |
| 49 | 18.51 to 18.72 | 1.06 | 0.14 | 0.501 | H 99% |
| 50 | 18.81 to 18.99 | 1.02 | 0.13 | 0.491 | H 99% |
| 51 | 19.14 to 19.39 | 0.99 | 0.10 | 0.479 | H 99% |
| 52 | 19.58 to 19.93 | 0.82 | 0.06 | 0.464 | H 99% |
| 53 | 19.99 to 20.14 | 0.95 | 0.05 | 0.451 | H 99% |
| 54 | 20.24 to 20.52 | 0.68 | 0.09 | 0.440 | H 99% |
| 55 | 20.62 to 20.90 | 0.48 | 0.07 | 0.429 | H 99% |
| 56 | 20.96 to 21.27 | 0.67 | 0.14 | 0.417 | H 99% |
| 57 | 21.25 to 21.42 | 0.70 | 0.11 | 0.410 | H 99% |
| 58 | 21.38 to 21.63 | 0.63 | 0.14 | 0.406 | H 99% |
| 59 | 21.51 to 21.74 | 0.65 | 0.11 | 0.401 | H 99% |
| 60 | 21.70 to 21.85 | 0.64 | 0.14 | 0.396 | H 99% |
| 61 | 22.40 to 22.59 | 0.69 | 0.03 | 0.375 | H 99% |
| 62 | 22.78 to 22.93 | 0.32 | 0.01 | 0.364 | H 100% |
| 63 | 23.50 to 23.92 | 0.72 | 0.08 | 0.339 | H 100% |
| 64 | 24.06 to 24.31 | 0.60 | 0.11 | 0.326 | H 99% |
| 65 | 24.69 to 24.87 | 0.63 | 0.11 | 0.310 | H 99% |
| 66 | 24.84 to 25.14 | 0.53 | 0.12 | 0.305 | H 99% |
| 67 | 25.04 to 25.43 | 0.53 | 0.08 | 0.298 | H 100% |
| 68 | 25.20 to 25.54 | 0.54 | 0.10 | 0.295 | H 100% |
| 69 | 25.46 to 25.82 | 0.56 | 0.07 | 0.288 | H 99% |
| 70 | 25.76 to 25.96 | 0.60 | 0.06 | 0.282 | H 99% |
| 71 | 25.85 to 26.10 | 0.57 | 0.10 | 0.279 | H 99% |
| 72 | 26.19 to 26.43 | 0.58 | 0.03 | 0.272 | H 99% |
| 73 | 26.47 to 26.80 | 0.67 | 0.03 | 0.263 | H 100% |
| 74 | 26.77 to 26.95 | 0.56 | 0.02 | 0.258 | H 99% |
| 75 | 27.09 to 27.41 | 0.61 | 0.03 | 0.249 | H 100% |
| 76 | 27.48 to 27.70 | 0.51 | 0.08 | 0.242 | H 100% |
| 77 | 27.65 to 27.83 | 0.67 | 0.04 | 0.239 | H 100% |
| 78 | 27.89 to 28.10 | 0.65 | 0.06 | 0.232 | H 100% |
| 79 | 28.12 to 28.37 | 0.50 | 0.09 | 0.228 | H 100% |
| 80 | 28.34 to 28.58 | 0.50 | 0.06 | 0.224 | H 100% |
| 81 | 28.62 to 28.77 | 0.67 | 0.02 | 0.218 | H 100% |
| 82 | 29.18 to 29.34 | 0.65 | 0.05 | 0.207 | H 100% |
| 83 | 29.33 to 29.67 | 0.86 | 0.08 | 0.202 | H 99% |
| 84 | 29.80 to 30.01 | 0.67 | 0.03 | 0.195 | H 100% |
| 85 | 29.98 to 30.11 | 0.66 | 0.02 | 0.192 | H 100% |
| 86 | 30.17 to 30.26 | 0.67 | 0.02 | 0.189 | H 100% |
| 87 | 30.64 to 30.92 | 0.71 | 0.14 | 0.179 | H 100% |
| 88 | 30.88 to 31.08 | 0.65 | 0.20 | 0.176 | H 100% |
| 89 | 31.48 to 31.61 | 0.68 | 0.12 | 0.166 | H 100% |
| 90 | 31.61 to 31.76 | 0.27 | 0.08 | 0.163 | H 100% |
| 91 | 31.74 to 32.03 | 0.51 | 0.10 | 0.160 | H 100% |
| 92 | 32.10 to 32.28 | 0.42 | 0.06 | 0.156 | H 100% |
| 93 | 32.42 to 32.55 | 0.75 | 0.05 | 0.151 | H 100% |
| 94 | 32.91 to 33.08 | 0.50 | 0.02 | 0.144 | H 100% |
| 95 | 33.32 to 33.36 | 0.47 | 0.01 | 0.139 | H 100% |
| 96 | 33.64 to 33.70 | 0.39 | 0.01 | 0.134 | H 100% |
| 97 | 34.88 to 35.12 | 0.89 | 0.04 | 0.117 | H 99% |
| 98 | 36.16 to 36.33 | 1.05 | 0.03 | 0.103 | H 100% |
| 99 | 36.39 to 36.55 | 0.91 | 0.08 | 0.100 | H 100% |
| 100 | 36.81 to 36.99 | 1.00 | 0.17 | 0.095 | H 99% |
| 101 | 37.05 to 37.45 | 1.02 | 0.20 | 0.093 | H 100% |
| 102 | 38.10 to 38.51 | 0.46 | 0.07 | 0.082 | H 100% |
| 103 | 39.61 to 39.73 | 0.49 | 0.02 | 0.071 | H 100% |
| 104 | 44.00 to 44.07 | 0.30 | 0.00 | 0.043 | H 100% |
| 105 | 46.05 to 46.15 | 0.13 | 0.01 | 0.034 | H 100% |
| 106 | 48.95 to 48.98 | 0.36 | 0.01 | 0.024 | H 100% |
| 107 | 49.09 to 49.33 | 0.20 | 0.04 | 0.024 | H 100% |
| 108 | 49.36 to 49.48 | 0.14 | 0.03 | 0.023 | H 100% |
| 109 | 50.58 to 50.64 | 0.19 | 0.00 | 0.020 | H 99% |
| 110 | 53.18 to 53.34 | 0.28 | 0.00 | 0.015 | H 100% |
| 111 | 53.59 to 53.62 | 0.34 | 0.01 | 0.014 | H 100% |
| 112 | 53.74 to 53.93 | 0.26 | 0.00 | 0.013 | H 100% |
| 113 | 55.81 to 55.86 | 0.41 | 0.00 | 0.011 | H 100% |
| 114 | 56.22 to 56.43 | 0.29 | 0.01 | 0.010 | H 99% |
| 115 | 56.73 to 56.91 | 0.30 | 0.01 | 0.009 | H 99% |
| 116 | 56.88 to 57.07 | 0.28 | 0.03 | 0.009 | H 99% |
| 117 | 57.27 to 57.47 | 0.28 | 0.02 | 0.009 | H 99% |
| 118 | 57.56 to 57.99 | 0.33 | 0.03 | 0.008 | H 99% |
| 119 | 58.74 to 58.96 | 0.25 | 0.01 | 0.007 | H 100% |
| 120 | 59.32 to 59.38 | 0.39 | 0.01 | 0.007 | H 100% |
| 121 | 59.69 to 59.89 | 0.30 | 0.00 | 0.006 | H 100% |
| 122 | 59.97 to 60.28 | 0.21 | 0.02 | 0.006 | H 100% |
| 123 | 60.02 to 60.36 | 0.23 | 0.01 | 0.006 | H 100% |
| 124 | 60.29 to 60.44 | 0.28 | 0.02 | 0.006 | H 100% |
| 125 | 60.46 to 60.59 | 0.27 | 0.01 | 0.006 | H 100% |
| 126 | 60.59 to 60.70 | 0.27 | 0.00 | 0.006 | H 100% |
| 127 | 60.81 to 60.97 | 0.24 | 0.03 | 0.006 | H 100% |
| 128 | 60.99 to 61.08 | 0.27 | 0.02 | 0.005 | H 100% |
| 129 | 61.47 to 61.54 | 0.25 | 0.00 | 0.005 | H 100% |
| 130 | 61.71 to 61.86 | 0.26 | 0.00 | 0.005 | H 100% |
| 131 | 62.09 to 62.21 | 0.20 | 0.02 | 0.005 | H 100% |
| 132 | 62.17 to 62.42 | 0.16 | 0.02 | 0.005 | H 100% |
| 133 | 62.34 to 62.48 | 0.16 | 0.02 | 0.005 | H 100% |
| 134 | 62.79 to 62.85 | 0.26 | 0.01 | 0.004 | H 100% |
| 135 | 62.82 to 62.92 | 0.25 | 0.01 | 0.004 | H 100% |
| 136 | 63.06 to 63.26 | 0.23 | 0.02 | 0.004 | H 100% |
| 137 | 64.07 to 64.12 | 0.18 | 0.00 | 0.004 | H 100% |
| 138 | 64.39 to 64.41 | 0.31 | 0.00 | 0.004 | H 100% |

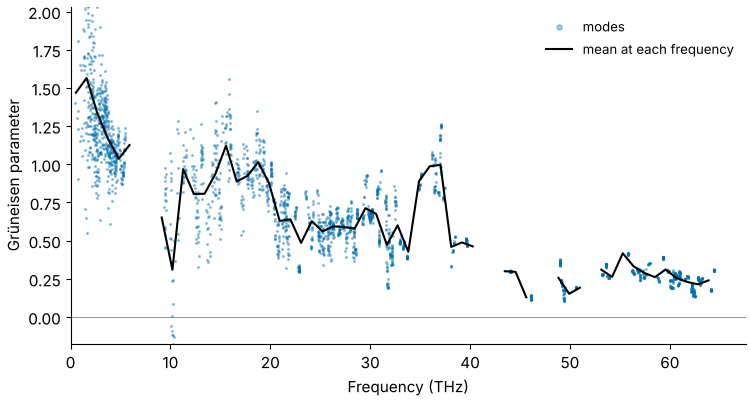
The volume Grüneisen parameters of 2,500 modes of S5 picked at random from the mesh, of which 17 lie outside the plot. A positive one softens as the crystal swells. Modes with a negative one hold 0.8% of the heat capacity at 300 K.

#### Expansion to first order

Warming at a fixed cell builds up a thermal pressure, positive in compression, whose slope with temperature is Σ c·γᵢ/V over the modes, where c is a mode's heat capacity. Letting the cell yield turns that into α = S·Σ c·γ/V. At 300 K, Cv = 1.2169 k per atom and V = 7.371 Å³ per atom, so Cv/V = 2.2795 MPa/K.

| Direction | γ, weighted by heat capacity | Thermal pressure's slope (MPa/K) | α (10⁻⁶/K) |
| --- | --- | --- | --- |
| xx | 1.034 | 2.357 | 8.16 |
| yy | 1.086 | 2.476 | 11.72 |
| zz | 0.944 | 2.152 | 8.03 |
| yz | 0.018 | 0.042 | −1.37 |
| xz | 0.068 | 0.155 | 9.69 |
| xy | −0.138 | −0.314 | −8.48 |

The first three add up to a volume coefficient of 27.9×10⁻⁶/K, and the shears are engineering strains. The tensor's principal values are 2.5, 9.3, 16.1×10⁻⁶/K. Zero-point motion alone swells the static cell by 2.14% in volume. The heat capacity at constant pressure adds T·V·α·C·α, which is 0.0112 k per atom at 300 K.

| T (K) | γ = αBV/Cv | α along a (10⁻⁶/K) | along b | along c | α volume | Volume over the static one (%) | Cp (J/(K mol of atoms)) |
| --- | --- | --- | --- | --- | --- | --- | --- |
| 30 | 1.439 | 2.34 | 0.60 | 1.93 | 4.84 | 2.149 | 1.258 |
| 40 | 1.388 | 3.47 | 1.18 | 2.95 | 7.60 | 2.155 | 2.048 |
| 50 | 1.356 | 4.32 | 1.77 | 3.73 | 9.89 | 2.164 | 2.730 |
| 75 | 1.307 | 5.59 | 2.94 | 4.88 | 13.67 | 2.194 | 3.914 |
| 100 | 1.273 | 6.28 | 3.75 | 5.42 | 15.92 | 2.231 | 4.687 |
| 125 | 1.240 | 6.73 | 4.45 | 5.77 | 17.65 | 2.273 | 5.338 |
| 150 | 1.206 | 7.05 | 5.15 | 6.09 | 19.23 | 2.319 | 5.983 |
| 200 | 1.139 | 7.49 | 6.60 | 6.75 | 22.29 | 2.423 | 7.355 |
| 250 | 1.080 | 7.84 | 8.01 | 7.43 | 25.22 | 2.542 | 8.796 |
| 300 | 1.031 | 8.15 | 9.29 | 8.09 | 27.91 | 2.674 | 10.211 |
| 350 | 0.992 | 8.47 | 10.39 | 8.70 | 30.28 | 2.820 | 11.545 |
| 400 | 0.959 | 8.78 | 11.32 | 9.24 | 32.35 | 2.977 | 12.779 |
| 450 | 0.931 | 9.09 | 12.09 | 9.73 | 34.13 | 3.143 | 13.911 |
| 500 | 0.907 | 9.40 | 12.72 | 10.16 | 35.66 | 3.318 | 14.947 |
| 600 | 0.869 | 9.95 | 13.68 | 10.88 | 38.12 | 3.687 | 16.750 |
| 700 | 0.840 | 10.44 | 14.35 | 11.45 | 39.98 | 4.078 | 18.239 |
| 800 | 0.818 | 10.84 | 14.83 | 11.89 | 41.39 | 4.485 | 19.464 |
| 900 | 0.801 | 11.17 | 15.19 | 12.24 | 42.49 | 4.905 | 20.473 |
| 1000 | 0.788 | 11.45 | 15.45 | 12.52 | 43.34 | 5.334 | 21.310 |

Under 30 K the mesh is too coarse for the few modes that count.

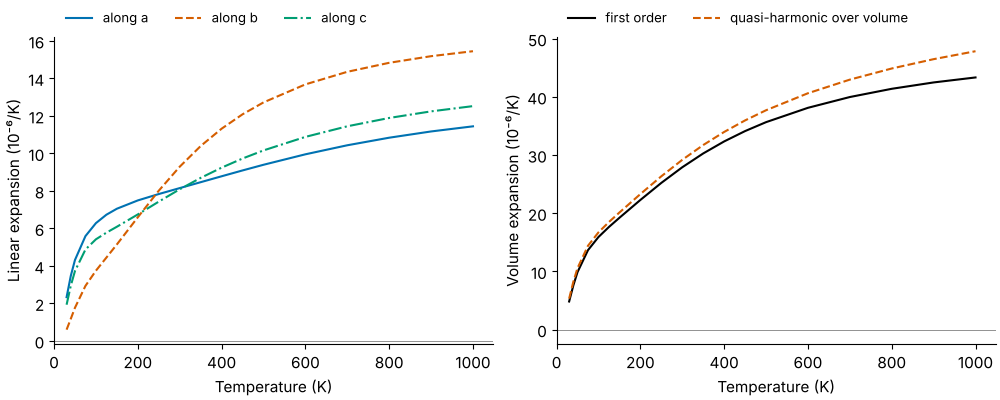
The coefficients of thermal expansion of S5, along the conventional cell's axes to first order (left) and of its volume (right). The quasi-harmonic curve ends where its least free energy leaves the volumes in the fit, or at 1,000 K.

#### The quasi-harmonic approximation over volume

At each of these volumes the cell's shape and the atoms were relaxed in the static potential, and the phonons were calculated again. Energies are in meV per atom, the static one being measured from the static minimum.

| Change (%) | Volume (Å³/atom) | Static energy | Static pressure (GPa) | Lowest mode (THz) | Mean (THz) | Phonons' free energy at 0 K | 300 K | 600 K | 900 K | In the fit |
| --- | --- | --- | --- | --- | --- | --- | --- | --- | --- | --- |
| −3.5 | 7.113 | 2.53 | 3.244 | 0.35 | 28.687 | 177.96 | 160.25 | 110.74 | 35.92 | yes |
| −2.0 | 7.223 | 0.80 | 1.781 | 0.35 | 28.469 | 176.61 | 158.59 | 108.47 | 32.91 | yes |
| −1.0 | 7.297 | 0.20 | 0.867 | 0.34 | 28.335 | 175.78 | 157.57 | 107.07 | 31.06 | yes |
| 0.0 | 7.371 | 0.00 | 0.000 | 0.34 | 28.200 | 174.94 | 156.54 | 105.65 | 29.17 | yes |
| 1.0 | 7.444 | 0.19 | −0.819 | 0.34 | 28.066 | 174.11 | 155.49 | 104.20 | 27.24 | yes |
| 2.0 | 7.518 | 0.75 | −1.588 | 0.34 | 27.939 | 173.32 | 154.49 | 102.83 | 25.41 | yes |
| 3.5 | 7.629 | 2.22 | −2.666 | 0.32 | 27.757 | 172.19 | 153.08 | 100.87 | 22.80 | yes |
| 5.0 | 7.739 | 4.40 | −3.652 | 0.32 | 27.583 | 171.11 | 151.72 | 98.99 | 20.30 | yes |
| 7.0 | 7.887 | 8.31 | −4.805 | 0.30 | 27.356 | 169.70 | 149.87 | 96.37 | 16.78 | yes |
| 9.5 | 8.071 | 14.55 | −6.016 | 0.28 | 27.096 | 168.09 | 147.72 | 93.31 | 12.66 | yes |

The static energy is fitted by a third-order Birch–Murnaghan curve, which gives the calculated pressures within 0.05 GPa, and the phonons' free energy by a parabola, which misses it at 300 K by at most 0.048 meV per atom. Their sum F is least at the equilibrium volume. There B = V·∂²F/∂V², α = (∂s/∂V)/B with s the entropy, and Cp = Cv + T·V·B·α².

| T (K) | Volume (Å³/atom) | B (GPa) | α volume (10⁻⁶/K) | The same to first order | Cp (J/(K mol of atoms)) |
| --- | --- | --- | --- | --- | --- |
| 0 | 7.5276 | 80.3 | 0.0 | 0.0 | 0.000 |
| 50 | 7.5290 | 80.2 | 10.6 | 9.9 | 2.811 |
| 75 | 7.5314 | 80.0 | 14.4 | 13.7 | 3.980 |
| 100 | 7.5343 | 79.8 | 16.7 | 15.9 | 4.747 |
| 125 | 7.5377 | 79.6 | 18.5 | 17.6 | 5.403 |
| 150 | 7.5415 | 79.3 | 20.1 | 19.2 | 6.060 |
| 200 | 7.5496 | 78.9 | 23.3 | 22.3 | 7.459 |
| 250 | 7.5590 | 78.4 | 26.4 | 25.2 | 8.924 |
| 300 | 7.5695 | 77.9 | 29.2 | 27.9 | 10.355 |
| 350 | 7.5810 | 77.3 | 31.7 | 30.3 | 11.700 |
| 400 | 7.5935 | 76.8 | 34.0 | 32.3 | 12.940 |
| 450 | 7.6069 | 76.2 | 36.0 | 34.1 | 14.076 |
| 500 | 7.6208 | 75.6 | 37.7 | 35.7 | 15.113 |
| 600 | 7.6507 | 74.5 | 40.6 | 38.1 | 16.917 |
| 700 | 7.6828 | 73.3 | 43.0 | 40.0 | 18.404 |
| 800 | 7.7166 | 72.1 | 44.9 | 41.4 | 19.627 |
| 900 | 7.7520 | 70.9 | 46.5 | 42.5 | 20.636 |
| 1000 | 7.7887 | 69.7 | 47.9 | 43.3 | 21.472 |

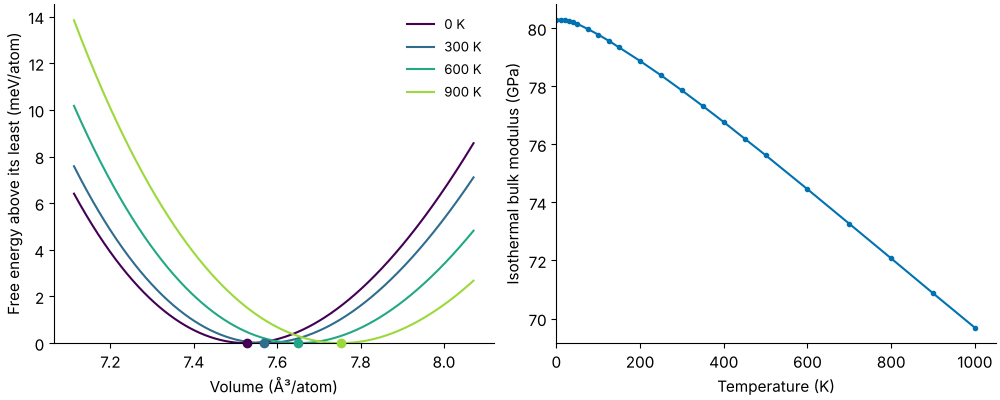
The fitted quasi-harmonic free energy of S5 against volume, each curve measured from its own lowest value, with a dot on each minimum that lies inside the range (left). The bulk modulus is the curvature at the minimum (right).

#### Error bars

The first-order calculation was repeated with a supercell of 368 atoms, a mesh of 8×4×4 and strains of ±1.0%. Its lowest mode is 0.47 THz. At 300 K the two runs give the following.

| Run | α along a (10⁻⁶/K) | along b | along c | α volume | γ = αBV/Cv | Static B (GPa) | Cp (J/(K mol of atoms)) | Entropy (J/(K mol of atoms)) |
| --- | --- | --- | --- | --- | --- | --- | --- | --- |
| Main | 8.15 | 9.29 | 8.09 | 27.91 | 1.03 | 84.25 | 10.21 | 11.63 |
| Repeated | 8.42 | 8.83 | 8.02 | 27.69 | 1.02 | 84.24 | 10.21 | 11.63 |

The fit over volume was repeated without an outer volume.

| Fit | B (GPa) | α volume (10⁻⁶/K) |
| --- | --- | --- |
| All volumes | 77.86 | 29.18 |
| Without the smallest | 77.86 | 29.06 |
| Without the largest | 78.62 | 28.69 |

| Value | Source | Arithmetic | Change |
| --- | --- | --- | --- |
| Volume expansion, first order (10⁻⁶/K) | supercell, mesh and strain | 27.69 − 27.91 | −0.22 |
| Volume expansion, first order (10⁻⁶/K) | the two theories | 29.18 − 27.91 | 1.27 |
| Volume expansion, quasi-harmonic over volume (10⁻⁶/K) | the two theories | 27.91 − 29.18 | −1.27 |
| Volume expansion, quasi-harmonic over volume (10⁻⁶/K) | the fit's range | 28.69 − 29.18 | −0.49 |
| Grüneisen parameter, αBV/Cv | supercell, mesh and strain | 1.02 − 1.03 | −0.01 |
| Grüneisen parameter, αBV/Cv | the two theories | 1.27 × 0.0370, which is BV/Cv in 10⁶ K | 0.05 |
| Cp (J/(K mol of atoms)) | supercell, mesh and strain | 10.21 − 10.21 | 0.00 |
| Cp (J/(K mol of atoms)) | the expansion's bar | 2 × 1.29/27.91 × 0.09, which is Cp − Cv | 0.01 |
| Vibrational entropy (J/(K mol of atoms)) | supercell, mesh and strain | 11.63 − 11.63 | 0.00 |
| Static bulk modulus (GPa) | supercell, mesh and strain | 84.24 − 84.25 | −0.01 |
| Bulk modulus, quasi-harmonic over volume (GPa) | the fit's range | 78.62 − 77.86 | 0.76 |

A value's bar is the root of the sum of the squares of its changes, and at least one in the last place that is printed.

### The polymorph's values

| At 300 K | Value | Error bar | The bar covers |
| --- | --- | --- | --- |
| Volume expansion, first order (10⁻⁶/K) | 27.9 | ±1.3 | supercell, mesh and strain; the two theories |
| Volume expansion, quasi-harmonic over volume (10⁻⁶/K) | 29.2 | ±1.4 | the two theories; the fit's range |
| Grüneisen parameter, αBV/Cv | 1.03 | ±0.05 | supercell, mesh and strain; the two theories |
| Cp (J/(K mol of atoms)) | 10.21 | ±0.01 | supercell, mesh and strain; the expansion's bar |
| Vibrational entropy (J/(K mol of atoms)) | 11.63 | ±0.01 | supercell, mesh and strain |
| Static bulk modulus (GPa) | 84.2 | ±0.1 | supercell, mesh and strain |
| Bulk modulus, quasi-harmonic over volume (GPa) | 77.9 | ±0.8 | the fit's range |
| Cp (J/(g K)) | 0.259 | ±0.001 | supercell, mesh and strain; the expansion's bar |
| Debye temperature of the hot limit, from the mean square frequency (K) | 2144 | not calculated | nothing |

The linear expansion of S5 at 300 K, to first order and in 10⁻⁶/K, is:

| Run | Along a | Along b | Along c | Least principal value | Middle | Greatest |
| --- | --- | --- | --- | --- | --- | --- |
| Main | 8.2 | 9.3 | 8.1 | 2.5 | 9.3 | 16.1 |
| Repeated with other settings | 8.4 | 8.8 | 8.0 | 2.5 | 9.1 | 16.2 |

As a test, six supercells were drawn from the harmonic phonons' own distribution of displacements, with zero-point motion. This is the rms force that the harmonic constants miss in them, as a share of the whole, at the first of 100, 300 and 600 K where it passes 40%. A large share need not shift an element's mean frequency much.

| T (K) | All atoms of S5 | H | Ho | Re |
| --- | --- | --- | --- | --- |
| 100 | 36% | 35% | 45% | 37% |
| 600 | 43% | 45% | 60% | 38% |

No bar covers anharmonicity beyond the quasi-harmonic level or the functional's error. In S5 43% of the rms force at 600 K isn't harmonic, so its values at that temperature and above are rough. For Ho in S5 45% of the rms force isn't harmonic at 100 K, so that element's motion is rough from there. No separate long-range electric term is added to the phonons, so the splitting of longitudinal from transverse optical modes is missing at Γ and rough near it. Values above room temperature assume that the phase survives.

## Thermal conductivity of the lattice of polymorph S5

The phonons here are calculated in the learned interatomic potential that was used for the structure search.

Phonons carry heat in two ways. Each mode travels as a particle until it is scattered, which gives κ = Σ c·v·v·τ/V from its heat capacity c, group velocity v and lifetime τ. Where branches lie closer together than their widths, heat also passes between them like a wave. That second part, the coherence, comes from the terms of the Green–Kubo formula that join two different branches at one wave vector, each weighted by a Lorentzian of their difference in frequency with the sum of their widths. It is negligible in simple crystals, but its share grows with temperature, and it can dominate in large or soft cells. Both need the modes' widths, and so the cubic part of the energy.

### Polymorph S5

The structure (46 atoms in the primitive cell) is at rest in the potential, and its harmonic constants come from a supercell of 690 atoms.

#### How anharmonic it is

Six supercells were drawn at each temperature from the harmonic phonons' own distribution of displacements, with zero-point motion and without modes under 0.3 THz. The measure is the rms of the force that the harmonic constants miss, over the rms of the whole force. Perturbation theory is taken here to be rough where that passes 0.4.

| T (K) | All atoms | H | Ho | Re |
| --- | --- | --- | --- | --- |
| 100 | 0.358 | 0.346 | 0.455 | 0.369 |
| 300 | 0.373 | 0.371 | 0.517 | 0.363 |
| 600 | 0.434 | 0.446 | 0.603 | 0.384 |

#### Third-order force constants

Each atom of the primitive cell was moved by ±0.03 Å along each axis, together with each atom within 4.63 Å of it, in a supercell of 276 atoms. That took 91,296 supercells. From the force F on a third atom, Φ = −[F(+,+) − F(+,−) − F(−,+) + F(−,−)]/(4h²), where h is the step. The constants were kept for the 66,244 ordered sets of three atoms, the first in the primitive cell, that all lie within that range of one another. They should not depend on the order of the three, and averaging over the orders changed them by 0.76%. They should also sum to zero over any one atom, since moving the whole crystal costs nothing. The cut-off breaks that rule slightly, and restoring it changed them by 1.96%.

#### Widths

A mode decays into two others, or merges with one, at a rate given by the golden rule, and its width is that rate over 2π. The sum runs over a mesh of 84 wave vectors, of which 43 are distinct, with tetrahedra for the conservation of energy. Natural isotopes add a width that doesn't depend on temperature. Widths here are full widths in THz, and a lifetime is τ = 1/(2π × width). These are the optical modes at Γ. The rule fails for a mode that is wider than its frequency, and overstates the isotopes' width in a flat branch. No separate long-range electric term is added to the phonons, so the splitting of longitudinal from transverse optical modes is missing at Γ and rough near it.

| Mode | THz | Width at 100 K | 300 K | 600 K | From isotopes | Lifetime at 300 K (ps) |
| --- | --- | --- | --- | --- | --- | --- |
| 4 | 1.56 | 0.0178 | 0.0697 | 0.1524 | 0.0000 | 2.28 |
| 5 | 1.77 | 0.0150 | 0.0610 | 0.1343 | 0.0000 | 2.61 |
| 6 | 2.05 | 0.0066 | 0.0284 | 0.0658 | 0.0000 | 5.60 |
| 7 | 2.13 | 0.0140 | 0.0598 | 0.1330 | 0.0000 | 2.66 |
| 8 | 2.17 | 0.0123 | 0.0525 | 0.1173 | 0.0000 | 3.03 |
| 9 | 2.31 | 0.0057 | 0.0304 | 0.0729 | 0.0000 | 5.23 |
| 10 | 2.34 | 0.0096 | 0.0388 | 0.0864 | 0.0000 | 4.10 |
| 11 | 2.43 | 0.0074 | 0.0347 | 0.0837 | 0.0000 | 4.58 |
| 12 | 2.64 | 0.0175 | 0.0666 | 0.1516 | 0.0000 | 2.39 |
| 13 | 2.67 | 0.0206 | 0.0744 | 0.1615 | 0.0001 | 2.14 |
| 14 | 2.76 | 0.0185 | 0.0765 | 0.1724 | 0.0001 | 2.08 |
| 15 | 2.91 | 0.0116 | 0.0498 | 0.1168 | 0.0001 | 3.20 |
| 16 | 3.03 | 0.0162 | 0.0643 | 0.1510 | 0.0000 | 2.47 |
| 17 | 3.15 | 0.0112 | 0.0489 | 0.1292 | 0.0001 | 3.25 |
| 18 | 3.39 | 0.0228 | 0.0765 | 0.1658 | 0.0001 | 2.08 |
| 19 | 3.46 | 0.0152 | 0.0548 | 0.1243 | 0.0002 | 2.89 |
| 20 | 3.61 | 0.0126 | 0.0506 | 0.1164 | 0.0001 | 3.14 |
| 21 | 3.72 | 0.0160 | 0.0582 | 0.1313 | 0.0001 | 2.73 |
| 22 | 3.94 | 0.0181 | 0.0597 | 0.1310 | 0.0001 | 2.66 |
| 23 | 4.06 | 0.0415 | 0.1288 | 0.2773 | 0.0006 | 1.23 |
| 24 | 4.15 | 0.0118 | 0.0429 | 0.0962 | 0.0005 | 3.67 |
| 25 | 4.22 | 0.0142 | 0.0490 | 0.1084 | 0.0003 | 3.23 |
| 26 | 4.49 | 0.0119 | 0.0451 | 0.1050 | 0.0002 | 3.52 |
| 27 | 4.55 | 0.0168 | 0.0566 | 0.1244 | 0.0008 | 2.77 |
| 28 | 4.85 | 0.0141 | 0.0464 | 0.1053 | 0.0000 | 3.42 |
| 29 | 5.16 | 0.0159 | 0.0577 | 0.1320 | 0.0000 | 2.76 |
| 30 | 5.46 | 0.0240 | 0.0762 | 0.1667 | 0.0000 | 2.09 |
| 31 | 9.53 | 0.1436 | 0.7043 | 1.6446 | 0.0092 | 0.223 |
| 32 | 10.42 | 0.1855 | 0.9857 | 2.3909 | 0.0040 | 0.161 |
| 33 | 10.78 | 0.2499 | 0.9862 | 2.1994 | 0.0052 | 0.161 |
| 34 | 11.43 | 0.2688 | 1.1920 | 2.8936 | 0.0046 | 0.133 |
| 35 | 12.20 | 0.2812 | 1.3209 | 3.1455 | 0.0016 | 0.120 |
| 36 | 12.56 | 0.3777 | 1.4224 | 3.2779 | 0.0056 | 0.111 |
| 37 | 13.09 | 0.4777 | 1.9681 | 4.6885 | 0.0087 | 0.0805 |
| 38 | 13.72 | 0.5069 | 1.6501 | 3.7305 | 0.0057 | 0.0961 |
| 39 | 13.94 | 0.3884 | 1.3333 | 3.0061 | 0.0013 | 0.119 |
| 40 | 14.27 | 0.3735 | 1.2403 | 2.7560 | 0.0015 | 0.128 |
| 41 | 14.95 | 0.4955 | 1.7403 | 4.0652 | 0.0090 | 0.0910 |
| 42 | 15.56 | 0.4987 | 1.4797 | 3.2452 | 0.0102 | 0.107 |
| 43 | 15.99 | 0.4083 | 1.2105 | 2.6375 | 0.0138 | 0.130 |
| 44 | 16.06 | 0.4054 | 1.1958 | 2.5743 | 0.0088 | 0.132 |
| 45 | 16.88 | 0.5206 | 1.7711 | 4.2633 | 0.0026 | 0.0897 |
| 46 | 17.07 | 0.4174 | 1.3896 | 3.1499 | 0.0080 | 0.114 |
| 47 | 17.68 | 0.4709 | 1.4145 | 3.1685 | 0.0289 | 0.110 |
| 48 | 18.14 | 0.3514 | 1.5102 | 4.1247 | 0.0072 | 0.105 |
| 49 | 18.60 | 0.4076 | 1.1951 | 2.6385 | 0.0428 | 0.129 |
| 50 | 18.93 | 0.4975 | 1.3648 | 3.0263 | 0.0532 | 0.112 |
| 51 | 19.24 | 0.4945 | 1.5720 | 3.5010 | 0.0211 | 0.0999 |
| 52 | 19.70 | 0.3960 | 1.2514 | 2.9323 | 0.0287 | 0.124 |
| 53 | 20.04 | 0.5530 | 1.3334 | 2.7780 | 0.0397 | 0.116 |
| 54 | 20.49 | 0.2750 | 0.8854 | 1.9783 | 0.0171 | 0.176 |
| 55 | 20.67 | 0.2638 | 0.8507 | 2.0086 | 0.0384 | 0.179 |
| 56 | 21.13 | 0.3204 | 0.9320 | 2.2574 | 0.0137 | 0.168 |
| 57 | 21.33 | 0.2196 | 0.7021 | 1.5682 | 0.0633 | 0.208 |
| 58 | 21.39 | 0.4414 | 1.2277 | 2.7223 | 0.0053 | 0.129 |
| 59 | 21.56 | 0.4010 | 0.9614 | 1.9895 | 0.0282 | 0.161 |
| 60 | 21.71 | 0.5100 | 1.2271 | 2.4766 | 0.0059 | 0.129 |
| 61 | 22.56 | 0.8679 | 1.9116 | 3.9426 | 0.0556 | 0.0809 |
| 62 | 22.93 | 0.3733 | 1.0840 | 2.3298 | 0.0000 | 0.147 |
| 63 | 23.50 | 0.5563 | 1.7102 | 3.9378 | 0.0367 | 0.0911 |
| 64 | 24.05 | 0.4652 | 1.0748 | 2.0991 | 0.0000 | 0.148 |
| 65 | 24.85 | 0.6863 | 1.3979 | 2.8310 | 0.0562 | 0.109 |
| 66 | 25.11 | 0.6891 | 1.3091 | 2.5732 | 0.0231 | 0.119 |
| 67 | 25.30 | 1.2409 | 2.0487 | 3.7150 | 0.0602 | 0.0755 |
| 68 | 25.45 | 0.4934 | 1.1527 | 2.4891 | 0.0452 | 0.133 |
| 69 | 25.84 | 0.7013 | 1.4179 | 2.9366 | 0.0184 | 0.111 |
| 70 | 25.89 | 0.9630 | 2.0192 | 4.1271 | 0.0181 | 0.0781 |
| 71 | 26.01 | 0.4811 | 1.0918 | 2.2323 | 0.0850 | 0.135 |
| 72 | 26.37 | 0.5040 | 0.9556 | 1.8592 | 0.0193 | 0.163 |
| 73 | 26.52 | 0.5093 | 1.0140 | 1.9920 | 0.0072 | 0.156 |
| 74 | 26.96 | 0.6355 | 1.0656 | 1.9969 | 0.0000 | 0.149 |
| 75 | 27.41 | 1.0763 | 1.8137 | 3.3824 | 0.0000 | 0.0877 |
| 76 | 27.68 | 1.0425 | 1.7981 | 3.3306 | 0.0500 | 0.0861 |
| 77 | 27.83 | 1.1923 | 2.0689 | 3.8658 | 0.0070 | 0.0767 |
| 78 | 28.06 | 0.6440 | 1.3399 | 2.7218 | 0.2502 | 0.100 |
| 79 | 28.31 | 0.6761 | 1.2013 | 2.3053 | 0.0763 | 0.125 |
| 80 | 28.58 | 1.3810 | 2.0822 | 3.6324 | 0.0011 | 0.0764 |
| 81 | 28.64 | 0.7855 | 1.4946 | 2.8753 | 0.0853 | 0.101 |
| 82 | 29.17 | 1.1173 | 1.7263 | 3.0949 | 0.0000 | 0.0922 |
| 83 | 29.67 | 2.2124 | 4.9231 | 9.6954 | 0.0000 | 0.0323 |
| 84 | 29.88 | 1.6999 | 2.5224 | 4.4896 | 0.0272 | 0.0624 |
| 85 | 30.08 | 0.7878 | 1.3942 | 2.6567 | 0.0643 | 0.109 |
| 86 | 30.27 | 0.7237 | 1.2535 | 2.3775 | 0.0000 | 0.127 |
| 87 | 30.64 | 1.5397 | 2.8774 | 5.4871 | 0.0028 | 0.0553 |
| 88 | 30.90 | 0.9441 | 1.4440 | 2.6421 | 0.9622 | 0.0661 |
| 89 | 31.51 | 0.9581 | 1.4436 | 2.6404 | 0.0193 | 0.109 |
| 90 | 31.64 | 0.7236 | 1.1915 | 2.1998 | 0.1124 | 0.122 |
| 91 | 31.87 | 2.2908 | 3.3033 | 5.7026 | 0.0345 | 0.0477 |
| 92 | 32.09 | 1.3697 | 1.8744 | 3.1778 | 0.0000 | 0.0849 |
| 93 | 32.55 | 1.6031 | 3.0258 | 5.8442 | 0.0000 | 0.0526 |
| 94 | 32.91 | 0.7428 | 1.4427 | 2.7965 | 0.1158 | 0.102 |
| 95 | 33.32 | 0.6975 | 1.0745 | 1.8493 | the rule fails | none |
| 96 | 33.69 | 0.6656 | 1.1142 | 2.1274 | the rule fails | none |
| 97 | 34.89 | 2.0554 | 4.1418 | 7.8800 | 0.2066 | 0.0366 |
| 98 | 36.17 | 2.7286 | 3.8302 | 6.3105 | 0.8998 | 0.0336 |
| 99 | 36.38 | 2.3138 | 3.3139 | 5.5296 | 0.0003 | 0.0480 |
| 100 | 36.81 | 7.6996 | 8.9432 | 13.2860 | 0.0812 | 0.0176 |
| 101 | 37.11 | 3.2806 | 4.3616 | 6.9295 | 0.1322 | 0.0354 |
| 102 | 38.45 | 5.8316 | 7.4019 | 11.4385 | 0.3107 | 0.0206 |
| 103 | 39.64 | 2.8300 | 3.9682 | 6.3758 | the rule fails | none |
| 104 | 44.02 | 3.2033 | 3.5882 | 5.0105 | the rule fails | none |
| 105 | 46.15 | 0.6113 | 0.7485 | 1.1226 | 0.0919 | 0.189 |
| 106 | 48.96 | 1.3065 | 3.1628 | 6.4231 | the rule fails | none |
| 107 | 49.09 | 1.9405 | 2.2683 | 3.2376 | 0.0656 | 0.0682 |
| 108 | 49.36 | 3.7208 | 4.0324 | 5.3567 | 0.0000 | 0.0395 |
| 109 | 50.60 | 1.5654 | 1.9868 | 2.9433 | the rule fails | none |
| 110 | 53.35 | 1.2159 | 1.5570 | 2.3243 | 0.1359 | 0.0940 |
| 111 | 53.60 | 2.9147 | 3.8068 | 5.6683 | the rule fails | none |
| 112 | 53.73 | 2.3126 | 2.7153 | 3.7649 | 0.0000 | 0.0586 |
| 113 | 55.83 | 1.0902 | 1.5239 | 2.3470 | the rule fails | none |
| 114 | 56.36 | 0.3662 | 0.5836 | 0.9820 | 0.8398 | 0.112 |
| 115 | 56.82 | 1.4058 | 1.6501 | 2.2725 | 0.4744 | 0.0749 |
| 116 | 56.87 | 1.1415 | 1.3365 | 1.8364 | 0.5533 | 0.0842 |
| 117 | 57.28 | 0.9433 | 1.0847 | 1.4665 | 0.3537 | 0.111 |
| 118 | 57.60 | 0.6714 | 0.8434 | 1.2195 | 0.5339 | 0.116 |
| 119 | 58.74 | 0.4505 | 0.9330 | 1.7070 | 0.0000 | 0.171 |
| 120 | 59.32 | 0.8389 | 0.9758 | 1.3179 | the rule fails | none |
| 121 | 59.68 | 0.9688 | 1.2585 | 1.8414 | 0.0504 | 0.122 |
| 122 | 59.97 | 1.2862 | 1.6177 | 2.3130 | 0.3649 | 0.0803 |
| 123 | 60.02 | 0.6377 | 0.7283 | 0.9662 | 1.0754 | 0.0882 |
| 124 | 60.29 | 2.9572 | 3.1957 | 4.0149 | 0.1254 | 0.0479 |
| 125 | 60.47 | 1.3104 | 1.5453 | 2.0969 | the rule fails | none |
| 126 | 60.60 | 0.7372 | 0.8954 | 1.2538 | the rule fails | none |
| 127 | 60.83 | 1.0762 | 1.3396 | 1.8895 | the rule fails | none |
| 128 | 61.05 | 0.4763 | 0.6904 | 1.0730 | the rule fails | none |
| 129 | 61.48 | 0.3628 | 0.5900 | 0.9716 | the rule fails | none |
| 130 | 61.84 | 0.3315 | 0.4493 | 0.6693 | the rule fails | none |
| 131 | 62.20 | 0.2051 | 0.2429 | 0.3280 | the rule fails | none |
| 132 | 62.41 | 0.1139 | 0.1861 | 0.3068 | the rule fails | none |
| 133 | 62.49 | 0.2100 | 0.2515 | 0.3430 | the rule fails | none |
| 134 | 62.85 | 0.5876 | 0.8230 | 1.2441 | the rule fails | none |
| 135 | 62.90 | 1.2569 | 1.3782 | 1.7345 | the rule fails | none |
| 136 | 63.27 | 0.6224 | 0.8091 | 1.1661 | 0.3334 | 0.139 |
| 137 | 64.08 | 0.8383 | 0.9013 | 1.1086 | the rule fails | none |
| 138 | 64.40 | 0.1836 | 0.2967 | 0.4884 | the rule fails | none |

Over the whole mesh at 300 K, with the branches numbered by frequency and the means weighted by heat capacity:

| Branch | Mean THz | Heat capacity (kJ/(m³ K)) | Mean speed (km/s) | Mean width (THz) | Particle conductivity (mW/(m K)) |
| --- | --- | --- | --- | --- | --- |
| 1 | 1.18 | 40.1 | 0.914 | 0.0620 | 126.7 |
| 2 | 1.42 | 40.1 | 1.100 | 0.0327 | 245.9 |
| 3 | 1.64 | 40.0 | 0.846 | 0.0455 | 130.0 |
| 4 | 1.79 | 40.4 | 0.650 | 0.0413 | 39.3 |
| 5 | 1.95 | 40.4 | 0.613 | 0.0415 | 32.8 |
| 6 | 2.08 | 40.3 | 0.595 | 0.0393 | 26.9 |
| 7 | 2.22 | 40.3 | 0.550 | 0.0435 | 27.2 |
| 8 | 2.32 | 40.3 | 0.493 | 0.0441 | 15.4 |
| 9 | 2.44 | 40.2 | 0.456 | 0.0405 | 14.9 |
| 10 | 2.54 | 40.2 | 0.467 | 0.0426 | 15.1 |
| 11 | 2.65 | 40.1 | 0.479 | 0.0458 | 14.5 |
| 12 | 2.79 | 40.1 | 0.419 | 0.0520 | 9.3 |
| 13 | 2.90 | 40.0 | 0.443 | 0.0560 | 9.8 |
| 14 | 3.04 | 39.9 | 0.474 | 0.0505 | 11.7 |
| 15 | 3.15 | 39.9 | 0.518 | 0.0493 | 14.7 |
| 16 | 3.25 | 39.8 | 0.524 | 0.0585 | 12.7 |
| 17 | 3.36 | 39.8 | 0.381 | 0.0547 | 7.2 |
| 18 | 3.47 | 39.7 | 0.374 | 0.0606 | 5.7 |
| 19 | 3.56 | 39.6 | 0.385 | 0.0590 | 7.2 |
| 20 | 3.69 | 39.6 | 0.316 | 0.0545 | 4.6 |
| 21 | 3.80 | 39.5 | 0.265 | 0.0472 | 3.8 |
| 22 | 3.91 | 39.4 | 0.296 | 0.0554 | 4.0 |
| 23 | 4.03 | 39.3 | 0.193 | 0.0669 | 1.5 |
| 24 | 4.13 | 39.3 | 0.247 | 0.0681 | 2.4 |
| 25 | 4.26 | 39.2 | 0.336 | 0.0721 | 3.9 |
| 26 | 4.41 | 39.1 | 0.238 | 0.0644 | 2.3 |
| 27 | 4.54 | 39.0 | 0.277 | 0.0683 | 3.0 |
| 28 | 4.73 | 38.8 | 0.236 | 0.0478 | 2.8 |
| 29 | 5.00 | 38.6 | 0.277 | 0.0682 | 2.8 |
| 30 | 5.30 | 38.4 | 0.250 | 0.0705 | 2.4 |
| 31 | 9.50 | 33.7 | 0.221 | 0.7370 | 0.2 |
| 32 | 10.15 | 32.8 | 0.539 | 0.9003 | 0.7 |
| 33 | 10.55 | 32.3 | 0.664 | 0.9665 | 1.0 |
| 34 | 11.39 | 31.1 | 0.475 | 1.4048 | 0.3 |
| 35 | 12.35 | 29.7 | 0.721 | 1.6412 | 0.7 |
| 36 | 12.67 | 29.2 | 0.569 | 1.9379 | 0.3 |
| 37 | 13.14 | 28.5 | 0.469 | 1.7634 | 0.2 |
| 38 | 13.73 | 27.7 | 0.523 | 1.5141 | 0.3 |
| 39 | 14.29 | 26.8 | 0.743 | 1.4218 | 0.8 |
| 40 | 14.58 | 26.4 | 0.580 | 1.3630 | 0.4 |
| 41 | 15.02 | 25.7 | 0.657 | 1.5983 | 0.5 |
| 42 | 15.52 | 25.0 | 0.533 | 1.6021 | 0.3 |
| 43 | 15.86 | 24.5 | 0.322 | 1.4052 | 0.1 |
| 44 | 16.01 | 24.2 | 0.211 | 1.3247 | 0.1 |
| 45 | 16.74 | 23.1 | 0.373 | 1.4572 | 0.1 |
| 46 | 17.22 | 22.4 | 0.462 | 1.6345 | 0.2 |
| 47 | 17.69 | 21.7 | 0.389 | 1.4523 | 0.2 |
| 48 | 18.23 | 21.0 | 0.488 | 1.5424 | 0.2 |
| 49 | 18.62 | 20.4 | 0.274 | 1.4800 | 0.1 |
| 50 | 18.91 | 20.0 | 0.254 | 1.2607 | 0.1 |
| 51 | 19.26 | 19.5 | 0.339 | 1.4012 | 0.1 |
| 52 | 19.70 | 18.9 | 0.377 | 1.2003 | 0.1 |
| 53 | 20.08 | 18.4 | 0.176 | 1.3948 | 0.0 |
| 54 | 20.40 | 17.9 | 0.312 | 1.0130 | 0.1 |
| 55 | 20.74 | 17.5 | 0.280 | 1.1027 | 0.1 |
| 56 | 21.13 | 17.0 | 0.309 | 0.9957 | 0.1 |
| 57 | 21.33 | 16.7 | 0.237 | 1.0695 | 0.1 |
| 58 | 21.49 | 16.5 | 0.291 | 1.1034 | 0.1 |
| 59 | 21.63 | 16.3 | 0.227 | 0.9515 | 0.1 |
| 60 | 21.79 | 16.1 | 0.190 | 1.1669 | 0.0 |
| 61 | 22.49 | 15.3 | 0.166 | 1.6328 | 0.0 |
| 62 | 22.85 | 14.8 | 0.143 | 1.2558 | 0.0 |
| 63 | 23.70 | 13.8 | 0.378 | 1.8167 | 0.1 |
| 64 | 24.18 | 13.3 | 0.220 | 1.2598 | 0.0 |
| 65 | 24.80 | 12.6 | 0.215 | 1.6826 | 0.0 |
| 66 | 24.95 | 12.4 | 0.294 | 2.0394 | 0.0 |
| 67 | 25.22 | 12.2 | 0.380 | 1.5944 | 0.1 |
| 68 | 25.37 | 12.0 | 0.338 | 1.2313 | 0.1 |
| 69 | 25.65 | 11.7 | 0.342 | 2.5936 | 0.0 |
| 70 | 25.87 | 11.5 | 0.210 | 1.5351 | 0.0 |
| 71 | 25.99 | 11.4 | 0.249 | 1.2135 | 0.0 |
| 72 | 26.28 | 11.1 | 0.252 | 1.8217 | 0.0 |
| 73 | 26.64 | 10.7 | 0.379 | 1.1220 | 0.1 |
| 74 | 26.86 | 10.5 | 0.187 | 1.3481 | 0.0 |
| 75 | 27.24 | 10.2 | 0.328 | 2.1881 | 0.0 |
| 76 | 27.60 | 9.8 | 0.192 | 1.7570 | 0.0 |
| 77 | 27.73 | 9.7 | 0.201 | 2.0287 | 0.0 |
| 78 | 28.02 | 9.5 | 0.213 | 1.5369 | 0.0 |
| 79 | 28.25 | 9.3 | 0.242 | 1.7722 | 0.0 |
| 80 | 28.43 | 9.1 | 0.261 | 1.6024 | 0.0 |
| 81 | 28.69 | 8.9 | 0.150 | 1.6542 | 0.0 |
| 82 | 29.25 | 8.4 | 0.148 | 1.6317 | 0.0 |
| 83 | 29.53 | 8.2 | 0.313 | 2.9537 | 0.0 |
| 84 | 29.88 | 7.9 | 0.186 | 2.0525 | 0.0 |
| 85 | 30.03 | 7.8 | 0.142 | 2.1049 | 0.0 |
| 86 | 30.20 | 7.7 | 0.087 | 2.0939 | 0.0 |
| 87 | 30.80 | 7.3 | 0.282 | 3.1016 | 0.0 |
| 88 | 30.94 | 7.2 | 0.177 | 3.2250 | 0.0 |
| 89 | 31.56 | 6.7 | 0.169 | 2.9002 | 0.0 |
| 90 | 31.70 | 6.7 | 0.136 | 1.4830 | 0.0 |
| 91 | 31.89 | 6.5 | 0.238 | 2.4633 | 0.0 |
| 92 | 32.18 | 6.3 | 0.143 | 1.3595 | 0.0 |
| 93 | 32.48 | 6.2 | 0.122 | 2.3694 | 0.0 |
| 94 | 32.99 | 5.9 | 0.139 | 1.7684 | 0.0 |
| 95 | 33.33 | 5.7 | 0.042 | the rule fails | 0.0 |
| 96 | 33.67 | 5.5 | 0.053 | the rule fails | 0.0 |
| 97 | 35.01 | 4.8 | 0.219 | 3.8719 | 0.0 |
| 98 | 36.23 | 4.2 | 0.167 | 4.3756 | 0.0 |
| 99 | 36.49 | 4.1 | 0.166 | 4.8780 | 0.0 |
| 100 | 36.92 | 3.9 | 0.160 | 5.6892 | 0.0 |
| 101 | 37.18 | 3.8 | 0.516 | 4.7571 | 0.0 |
| 102 | 38.33 | 3.3 | 0.399 | 6.7564 | 0.0 |
| 103 | 39.65 | 2.9 | 0.107 | the rule fails | 0.0 |
| 104 | 44.04 | 1.8 | 0.102 | the rule fails | 0.0 |
| 105 | 46.10 | 1.4 | 0.093 | 3.6923 | 0.0 |
| 106 | 48.96 | 1.0 | 0.032 | the rule fails | 0.0 |
| 107 | 49.22 | 1.0 | 0.217 | 3.5647 | 0.0 |
| 108 | 49.42 | 0.9 | 0.118 | 4.2121 | 0.0 |
| 109 | 50.61 | 0.8 | 0.066 | the rule fails | 0.0 |
| 110 | 53.24 | 0.6 | 0.165 | 3.6894 | 0.0 |
| 111 | 53.61 | 0.6 | 0.032 | the rule fails | 0.0 |
| 112 | 53.85 | 0.5 | 0.173 | 4.1899 | 0.0 |
| 113 | 55.83 | 0.4 | 0.056 | the rule fails | 0.0 |
| 114 | 56.31 | 0.4 | 0.174 | 2.5009 | 0.0 |
| 115 | 56.81 | 0.4 | 0.174 | 2.7318 | 0.0 |
| 116 | 57.00 | 0.4 | 0.174 | 2.6495 | 0.0 |
| 117 | 57.37 | 0.4 | 0.179 | 1.7289 | 0.0 |
| 118 | 57.79 | 0.3 | 0.380 | 1.8827 | 0.0 |
| 119 | 58.85 | 0.3 | 0.200 | 2.5472 | 0.0 |
| 120 | 59.34 | 0.3 | 0.072 | the rule fails | 0.0 |
| 121 | 59.80 | 0.3 | 0.183 | 3.1215 | 0.0 |
| 122 | 60.13 | 0.3 | 0.282 | 3.1470 | 0.0 |
| 123 | 60.19 | 0.2 | 0.304 | 2.4075 | 0.0 |
| 124 | 60.39 | 0.2 | 0.130 | 6.7875 | 0.0 |
| 125 | 60.52 | 0.2 | 0.134 | the rule fails | 0.0 |
| 126 | 60.63 | 0.2 | 0.099 | the rule fails | 0.0 |
| 127 | 60.89 | 0.2 | 0.158 | the rule fails | 0.0 |
| 128 | 61.03 | 0.2 | 0.140 | the rule fails | 0.0 |
| 129 | 61.51 | 0.2 | 0.070 | the rule fails | 0.0 |
| 130 | 61.79 | 0.2 | 0.129 | the rule fails | 0.0 |
| 131 | 62.17 | 0.2 | 0.117 | the rule fails | 0.0 |
| 132 | 62.29 | 0.2 | 0.233 | the rule fails | 0.0 |
| 133 | 62.41 | 0.2 | 0.120 | the rule fails | 0.0 |
| 134 | 62.83 | 0.2 | 0.069 | the rule fails | 0.0 |
| 135 | 62.88 | 0.2 | 0.089 | the rule fails | 0.0 |
| 136 | 63.16 | 0.2 | 0.188 | 2.4920 | 0.0 |
| 137 | 64.10 | 0.2 | 0.044 | the rule fails | 0.0 |
| 138 | 64.40 | 0.1 | 0.014 | the rule fails | 0.0 |

The heat capacity comes to 2.28 MJ/(m³ K), and the last column to 0.809 W/(m K). The mean mode moves at 0.41 km/s and has a width of 0.82 THz, against a mean spacing between branches of 64.41/138 = 0.47 THz. Weighted by the particle conductivity, the median speed is 1.70 km/s, the median lifetime 7.1 ps and the median mean free path 12 nm.

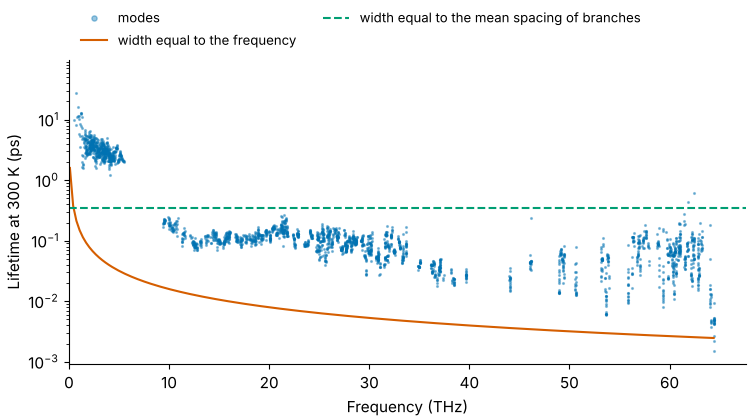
The lifetimes at 300 K of 2,500 modes of S5, picked at random from the mesh's distinct wave vectors. Modes below the dashed line overlap their neighbours, as do some above it where branches crowd. Below the solid line a mode would hardly oscillate, and 2 of those drawn lie there. The short lifetimes in flat branches from 33.3 THz up are probably artefacts of the rule for isotopes, which fails there.

#### The conductivity

Conductivities are in W/(m K). x, y and z are the Cartesian axes in which the conventional cell's unit vectors are a = (1.000, 0.000, −0.001), b = (0.266, 0.964, −0.002), c = (0.021, 0.277, 0.961).

| T (K) | xx | yy | zz | yz | xz | xy | Mean as particles | Mean between branches | Mean in total | Width ÷ frequency, capped at 100%, mean by heat capacity |
| --- | --- | --- | --- | --- | --- | --- | --- | --- | --- | --- |
| 50 | 8.611 | 7.106 | 5.268 | −0.202 | 0.335 | −0.111 | 6.962 | 0.032 | 6.995 | 0.2% |
| 100 | 3.926 | 2.960 | 2.318 | −0.048 | 0.105 | −0.027 | 2.983 | 0.084 | 3.068 | 0.6% |
| 150 | 2.543 | 1.911 | 1.542 | −0.023 | 0.055 | −0.013 | 1.853 | 0.145 | 1.999 | 1.3% |
| 200 | 1.913 | 1.462 | 1.218 | −0.012 | 0.031 | −0.007 | 1.313 | 0.218 | 1.531 | 2.4% |
| 300 | 1.404 | 1.124 | 1.004 | 0.003 | 0.005 | −0.005 | 0.809 | 0.369 | 1.177 | 4.8% |
| 400 | 1.237 | 1.027 | 0.972 | 0.014 | −0.008 | −0.005 | 0.578 | 0.500 | 1.078 | 7.1% |
| 500 | 1.179 | 1.001 | 0.987 | 0.022 | −0.015 | −0.006 | 0.449 | 0.607 | 1.056 | 9.2% |
| 600 | 1.163 | 1.000 | 1.015 | 0.028 | −0.017 | −0.007 | 0.367 | 0.693 | 1.059 | 11.2% |
| 750 | 1.168 | 1.013 | 1.056 | 0.034 | −0.018 | −0.007 | 0.288 | 0.791 | 1.079 | 13.9% |
| 900 | 1.183 | 1.028 | 1.091 | 0.037 | −0.017 | −0.006 | 0.238 | 0.863 | 1.100 | 16.5% |

At 300 K the principal values are 1.00, 1.12 and 1.40, and the terms between branches give 31% of the mean. From 300 to 600 K the mean goes as T to the power −0.15, where particles with a classical heat capacity would give −1. The value at 50 K hangs on few modes, and is the least sure.

With the heat capacity C, the mean conductivity gives the diffusivity κ/C, which sets how fast a change of temperature spreads, and the effusivity √(κC), which sets how much heat a surface takes up.

| T (K) | κ (W/(m K)) | C (MJ/(m³ K)) | Diffusivity (mm²/s) | Effusivity (W √s/(m² K)) |
| --- | --- | --- | --- | --- |
| 100 | 3.07 | 1.05 | 2.92 | 1800 |
| 300 | 1.18 | 2.28 | 0.517 | 1640 |
| 600 | 1.06 | 3.69 | 0.287 | 1980 |

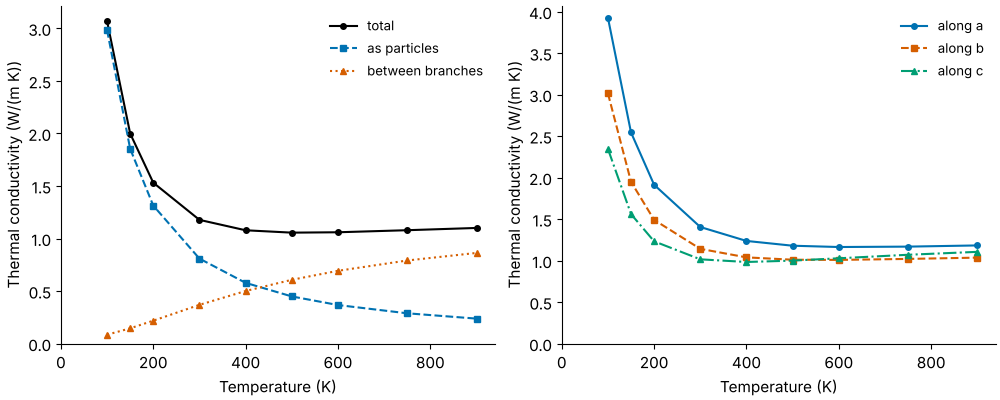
The lattice's thermal conductivity of S5, from the first run (on a mesh, with Lorentzian lines), as the mean over directions with its two parts (left), and in total along the conventional cell's axes (right).

#### Which phonons carry it

| Frequency (THz) | Particle conductivity at 300 K (mW/(m K)) |
| --- | --- |
| 0.00 to 3.22 | 730.9 |
| 3.22 to 6.44 | 69.6 |
| 6.44 to 9.66 | 0.2 |
| 9.66 to 12.88 | 3.0 |
| 12.88 to 16.10 | 2.7 |
| 16.10 to 19.32 | 0.9 |
| 19.32 to 22.54 | 0.7 |
| 22.54 to 25.77 | 0.3 |
| 25.77 to 28.99 | 0.3 |
| 28.99 to 32.21 | 0.1 |
| 32.21 to 35.43 | 0.0 |
| 35.43 to 38.65 | 0.0 |
| 38.65 to 41.87 | 0.0 |
| 41.87 to 45.09 | 0.0 |
| 45.09 to 48.31 | 0.0 |
| 48.31 to 51.53 | 0.0 |
| 51.53 to 54.75 | 0.0 |
| 54.75 to 57.97 | 0.0 |
| 57.97 to 61.19 | 0.0 |
| 61.19 to 64.41 | 0.0 |

| Mean free path up to (nm) | Share of the particle conductivity |
| --- | --- |
| 0.060 | 0.3% |
| 0.12 | 0.7% |
| 0.24 | 1.0% |
| 0.48 | 1.3% |
| 0.96 | 4.5% |
| 1.9 | 13.8% |
| 3.9 | 30.0% |
| 7.7 | 40.2% |
| 15 | 55.1% |
| 31 | 75.3% |

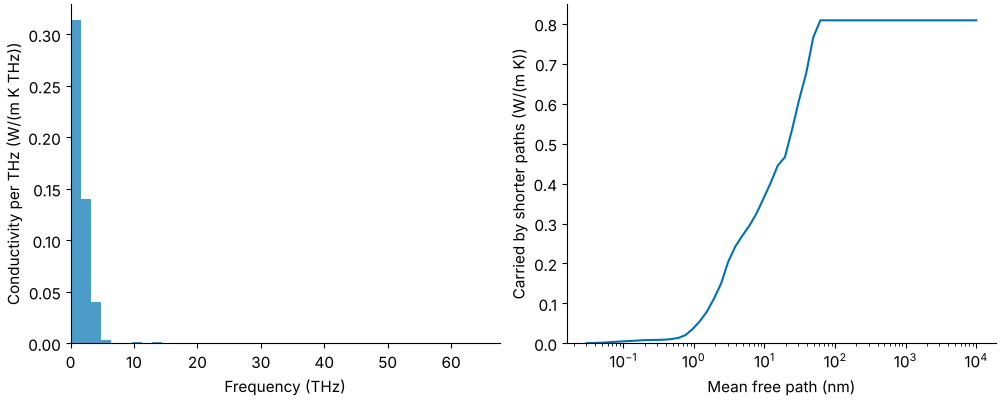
Which phonons of S5 carry the particle part of the conductivity at 300 K, by frequency (left) and accumulated over mean free path (right). Half of it comes from under 1.2 THz, and half from paths shorter than 12 nm.

Walls a distance L apart add a rate of about v/L to each mode. This is the mean conductivity with them, taking the terms between branches as unchanged, beside that of an isotopically pure crystal.

| T (K) | Large crystal | L = 10 nm | L = 30 nm | L = 100 nm | L = 1,000 nm | No isotopes |
| --- | --- | --- | --- | --- | --- | --- |
| 100 | 3.07 | 0.832 | 1.37 | 2.04 | 2.87 | 3.07 |
| 300 | 1.18 | 0.769 | 0.928 | 1.06 | 1.16 | 1.18 |
| 600 | 1.06 | 0.927 | 0.990 | 1.03 | 1.06 | 1.06 |

#### Convergence

At 300 K, as means over directions in W/(m K):

| Run | Wave vectors | Range of the constants (Å) | As particles | Between branches | Total |
| --- | --- | --- | --- | --- | --- |
| Main | 84 | 4.63 | 0.809 | 0.369 | 1.177 |
| Coarser mesh | 45 | 4.63 | 0.695 | 0.367 | 1.062 |
| Coarser mesh and shorter range | 45 | 3.79 | 0.739 | 0.361 | 1.100 |

The runs' differences give an error bar on the mean at 300 K. Where the finer mesh gives more, what a mesh misses is taken to go as its spacing.

| Source | Arithmetic | Change (W/(m K)) |
| --- | --- | --- |
| Mesh, carried on to an endless one | (1.177 − 1.062)/(∛(84/45) − 1) | 0.497 |
| Range of the constants | 1.100 − 1.062 | 0.038 |

The root of the sum of their squares is 0.498 W/(m K).

A finite mesh misses the longest sound waves, and relaxation times treat collisions that keep the crystal momentum as if they resisted the flow. Both tend to make the value too low, and leaving out four-phonon scattering and defects makes it too high.

### The polymorph's values

At 300 K the mean is 1.2 ± 0.5 W/(m K). That bar is the mean's alone, and covers the mesh and the range of the third-order constants, but those constants weren't tested against DFT for S5. It doesn't cover the harmonic supercell's size, four-phonon scattering, the shift of frequencies with temperature or defects, which may matter more.

At 300 K S5 conducts 1.40, 1.14 and 1.02 W/(m K) along its conventional axes a, b and c. Half of its particle part comes from mean free paths under 12 nm, and grains of 30 nm would bring the mean down to 0.928 W/(m K).

In S5 43% of the rms force at 600 K isn't harmonic, so its values at that temperature and above are rough. For Ho in S5 45% of the rms force isn't harmonic at 100 K, so that element's motion is rough from there. No separate long-range electric term is added to the phonons, so the splitting of longitudinal from transverse optical modes is missing at Γ and rough near it. The values are for a perfect crystal, and assume that the phase survives at each temperature.



## Powder patterns and thermal motion of polymorph S5

DFT here is VASP in r²SCAN+rVV10.

The phonons here are calculated in the learned interatomic potential that was used for the structure search.

A powder pattern is how a laboratory would recognise the phase. The lines' places follow from the cell by Bragg's law, λ = 2d sin θ, and their strengths from the structure factor F = Σ f·exp(−2π² g·U·g)·exp(2πi g·r), summed over the atoms. Here g is the reciprocal vector of length 1/d, r an atom's place, U its tensor of mean square displacements, and f its scattering strength. For X-rays f starts at the atomic number and falls with sin θ/λ, and for neutrons it's a fixed length, which doesn't grow with the atomic number. Both come from standard tables for neutral, natural atoms. The wavelength is set to λ = 1.5406 Å (copper Kα₁) throughout.

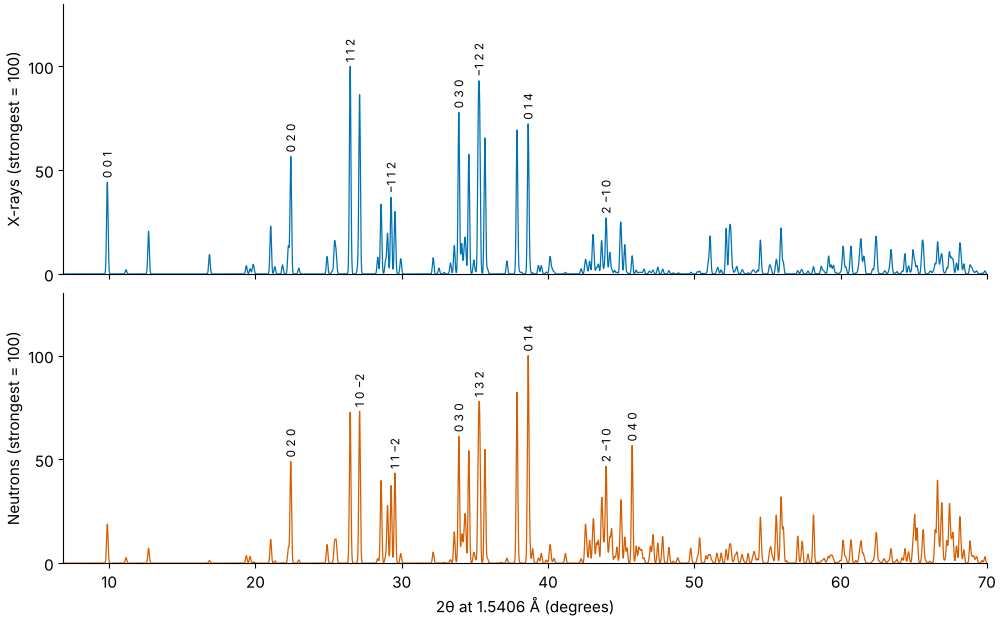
The calculated powder pattern of S5, for X-rays (top) and neutrons (bottom). Lines are given a full width of 0.12°, and some strong peaks are labelled, in the conventional cell of S5, by the reflection that adds the most at their top.

### Polymorph S5

DFT's static cell, in P1, has a = 4.711, b = 8.474 and c = 9.238 Å, with α = 74.1°, β = 88.8° and γ = 74.5°. The thermal strain comes from the learned potential's phonons in twelve strained cells. To first order it is the elastic compliance times Σ E·γ/V, where E is a mode's energy with its zero-point part, γ its Grüneisen tensor and V the volume. At 300 K that gives 0.81%, 0.86% and 0.83% along a, b and c. The cell then has a = 4.749, b = 8.547 and c = 9.315 Å, with α = 74.1°, β = 88.6° and γ = 74.8°, which is 2.7% larger in volume. The fractional coordinates are left as DFT's.

#### Thermal motion

An atom of mass m has U = Σ E·e·e*/(m·ω²), averaged over the mesh's wave vectors and summed over the branches, where E is a mode's energy with its zero-point part and e the atom's part of its eigenvector. These come from the learned potential's harmonic phonons, on a mesh of 10×6×6. A finite mesh misses a little of the longest waves' motion. At 300 K the distinct sites have the following, in Å², with B = 8π²U for the mean.

| Element and Wyckoff letter | x | y | z | Least U | Middle | Greatest | Mean U | B |
| --- | --- | --- | --- | --- | --- | --- | --- | --- |
| H a | 0.6240 | 0.3121 | 0.0292 | 0.0130 | 0.0326 | 0.0363 | 0.0273 | 2.15 |
| H a | 0.7830 | 0.2566 | 0.2242 | 0.0129 | 0.0254 | 0.0435 | 0.0273 | 2.16 |
| H a | 0.8419 | 0.1128 | 0.9173 | 0.0128 | 0.0259 | 0.0408 | 0.0265 | 2.09 |
| H a | 0.5478 | 0.7340 | 0.7495 | 0.0125 | 0.0341 | 0.0377 | 0.0281 | 2.22 |
| H a | 0.8774 | 0.9787 | 0.5881 | 0.0120 | 0.0261 | 0.0379 | 0.0253 | 2.00 |
| H a | 0.1708 | 0.4754 | 0.0017 | 0.0127 | 0.0298 | 0.0531 | 0.0319 | 2.52 |
| H a | 0.9306 | 0.7252 | 0.7434 | 0.0118 | 0.0296 | 0.0417 | 0.0277 | 2.19 |
| H a | 0.3296 | 0.9679 | 0.5566 | 0.0127 | 0.0183 | 0.0397 | 0.0236 | 1.86 |
| H a | 0.9065 | 0.5126 | 0.1812 | 0.0119 | 0.0314 | 0.0430 | 0.0288 | 2.27 |
| H a | 0.0250 | 0.3218 | 0.7917 | 0.0140 | 0.0196 | 0.0379 | 0.0238 | 1.88 |
| H a | 0.1929 | 0.2806 | 0.1991 | 0.0133 | 0.0255 | 0.0464 | 0.0284 | 2.24 |
| H a | 0.5759 | 0.5220 | 0.0786 | 0.0121 | 0.0260 | 0.0389 | 0.0257 | 2.03 |
| H a | 0.3664 | 0.9522 | 0.0558 | 0.0127 | 0.0206 | 0.0378 | 0.0237 | 1.87 |
| H a | 0.7985 | 0.5047 | 0.8926 | 0.0125 | 0.0296 | 0.0370 | 0.0263 | 2.08 |
| H a | 0.2069 | 0.7090 | 0.0912 | 0.0126 | 0.0274 | 0.0343 | 0.0248 | 1.96 |
| H a | 0.2468 | 0.6918 | 0.8848 | 0.0122 | 0.0341 | 0.0417 | 0.0293 | 2.31 |
| H a | 0.5715 | 0.0908 | 0.4121 | 0.0130 | 0.0267 | 0.0345 | 0.0247 | 1.95 |
| H a | 0.0255 | 0.9584 | 0.8399 | 0.0134 | 0.0185 | 0.0479 | 0.0266 | 2.10 |
| H a | 0.6726 | 0.2343 | 0.6795 | 0.0151 | 0.0180 | 0.0380 | 0.0237 | 1.87 |
| H a | 0.1526 | 0.1567 | 0.6824 | 0.0164 | 0.0190 | 0.0285 | 0.0213 | 1.68 |
| H a | 0.7384 | 0.2342 | 0.4847 | 0.0136 | 0.0239 | 0.0309 | 0.0228 | 1.80 |
| H a | 0.5581 | 0.7110 | 0.2143 | 0.0134 | 0.0346 | 0.0379 | 0.0286 | 2.26 |
| H a | 0.8617 | 0.9108 | 0.1282 | 0.0136 | 0.0287 | 0.0384 | 0.0269 | 2.12 |
| H a | 0.1538 | 0.4966 | 0.5585 | 0.0120 | 0.0296 | 0.0338 | 0.0251 | 1.98 |
| H a | 0.9982 | 0.6888 | 0.2924 | 0.0125 | 0.0265 | 0.0450 | 0.0280 | 2.21 |
| H a | 0.0499 | 0.1710 | 0.0551 | 0.0133 | 0.0204 | 0.0507 | 0.0282 | 2.22 |
| H a | 0.7920 | 0.5247 | 0.6737 | 0.0118 | 0.0263 | 0.0427 | 0.0269 | 2.13 |
| H a | 0.2042 | 0.2368 | 0.4720 | 0.0134 | 0.0227 | 0.0337 | 0.0233 | 1.84 |
| H a | 0.5219 | 0.0294 | 0.7997 | 0.0148 | 0.0176 | 0.0382 | 0.0235 | 1.86 |
| H a | 0.5665 | 0.5011 | 0.5240 | 0.0118 | 0.0281 | 0.0473 | 0.0291 | 2.30 |
| H a | 0.3904 | 0.9327 | 0.2879 | 0.0135 | 0.0290 | 0.0414 | 0.0279 | 2.21 |
| H a | 0.8895 | 0.4695 | 0.3926 | 0.0122 | 0.0317 | 0.0436 | 0.0292 | 2.31 |
| H a | 0.2561 | 0.7124 | 0.5916 | 0.0119 | 0.0347 | 0.0435 | 0.0300 | 2.37 |
| H a | 0.2906 | 0.7198 | 0.3971 | 0.0117 | 0.0390 | 0.0588 | 0.0365 | 2.88 |
| H a | 0.4431 | 0.1830 | 0.9600 | 0.0124 | 0.0254 | 0.0338 | 0.0239 | 1.88 |
| H a | 0.9645 | 0.9646 | 0.2945 | 0.0133 | 0.0298 | 0.0424 | 0.0285 | 2.25 |
| Ho a | 0.7466 | 0.7797 | 0.9644 | 0.0067 | 0.0072 | 0.0099 | 0.0079 | 0.63 |
| Ho a | 0.4067 | 0.4346 | 0.7939 | 0.0072 | 0.0076 | 0.0146 | 0.0098 | 0.77 |
| Ho a | 0.7481 | 0.7866 | 0.4838 | 0.0073 | 0.0097 | 0.0107 | 0.0093 | 0.73 |
| Ho a | 0.4041 | 0.4336 | 0.3139 | 0.0064 | 0.0084 | 0.0095 | 0.0081 | 0.64 |
| Re a | 0.8976 | 0.3860 | 0.0727 | 0.0040 | 0.0046 | 0.0053 | 0.0047 | 0.37 |
| Re a | 0.1865 | 0.8314 | 0.7150 | 0.0037 | 0.0046 | 0.0049 | 0.0044 | 0.35 |
| Re a | 0.5113 | 0.1159 | 0.5867 | 0.0036 | 0.0041 | 0.0048 | 0.0042 | 0.33 |
| Re a | 0.9082 | 0.3803 | 0.5804 | 0.0038 | 0.0043 | 0.0048 | 0.0043 | 0.34 |
| Re a | 0.1987 | 0.8224 | 0.2176 | 0.0042 | 0.0047 | 0.0058 | 0.0049 | 0.39 |
| Re a | 0.1910 | 0.1109 | 0.8911 | 0.0040 | 0.0044 | 0.0048 | 0.0044 | 0.35 |

| T (K) | Mean U of H | Mean U of Ho | Mean U of Re |
| --- | --- | --- | --- |
| 0 | 0.0195 | 0.0013 | 0.0008 |
| 100 | 0.0207 | 0.0031 | 0.0017 |
| 200 | 0.0233 | 0.0059 | 0.0030 |
| 300 | 0.0268 | 0.0088 | 0.0045 |
| 400 | 0.0309 | 0.0116 | 0.0059 |
| 600 | 0.0403 | 0.0174 | 0.0088 |
| 900 | 0.0557 | 0.0261 | 0.0132 |

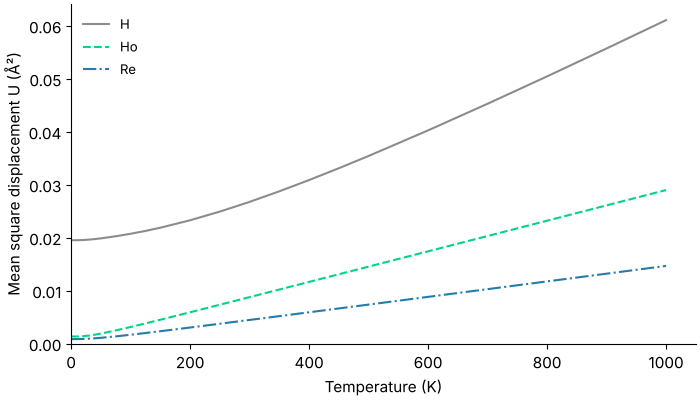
The harmonic mean square displacement along one direction in S5, averaged over directions and over each element's atoms. What remains at 0 K is zero-point motion.

#### The strongest X-ray line, worked through

For 1 1 2, d = 3.3635 Å, so 2θ = 26.48° and sin θ/λ = 0.1487 per Å. Each element's sum is over its atoms in the calculated cell of 46, and holds their phases and thermal factors.

| Element | f (electrons) | Sum, real part | Imaginary part |
| --- | --- | --- | --- |
| H | 0.72 | 2.368 | −1.686 |
| Ho | 59.26 | −3.774 | 0.893 |
| Re | 67.21 | −2.562 | 0.883 |

Adding f times each sum gives |F| = 409.6 electrons. The line's strength is |F|² times the number of equivalent reflections, 2, times the Lorentz and polarisation factor (1 + cos²2θ)/(sin²θ·cos θ) = 35.3. Neutrons have the same form without the factor 1 + cos²2θ.

#### Lines

From 2θ = 3.1° to 70°, 252 distinct reflections reach 1% of the strongest for X-rays or for neutrons. These are the 150 strongest. Reflections that overlap are listed apart.

| h k l | d (Å) | 2θ (°) | Equivalents | X-ray F (electrons) | X-ray strength (strongest = 100) | Neutron F (fm) | Neutron strength (strongest = 100) |
| --- | --- | --- | --- | --- | --- | --- | --- |
| 0 0 1 | 8.9481 | 9.88 | 2 | 99.0 | 44.2 | 12.8 | 19.2 |
| 0 1 1 | 6.9671 | 12.70 | 2 | 87.0 | 20.6 | 10.2 | 7.4 |
| 0 1 −1 | 5.2547 | 16.86 | 2 | 78.4 | 9.4 | 5.6 | 1.3 |
| 1 0 0 | 4.5763 | 19.38 | 2 | 59.2 | 4.0 | 10.9 | 3.6 |
| 1 1 1 | 4.2179 | 21.05 | 2 | 154.6 | 23.1 | 21.0 | 11.6 |
| 1 0 −1 | 4.1625 | 21.33 | 2 | 61.0 | 3.5 | 6.5 | 1.1 |
| 0 2 1 | 4.0638 | 21.85 | 2 | 69.8 | 4.3 | 2.9 | 0.2 |
| 1 0 1 | 3.9917 | 22.25 | 2 | 124.5 | 13.3 | 17.9 | 7.6 |
| 0 2 0 | 3.9628 | 22.42 | 2 | 258.6 | 56.5 | 46.3 | 49.8 |
| 1 −1 0 | 3.5730 | 24.90 | 2 | 111.1 | 8.4 | 21.9 | 9.1 |
| 0 1 −2 | 3.5030 | 25.41 | 2 | 74.1 | 3.6 | 17.9 | 5.9 |
| 1 2 1 | 3.5029 | 25.41 | 2 | 127.0 | 10.5 | 14.3 | 3.7 |
| 1 2 0 | 3.4900 | 25.50 | 2 | 118.1 | 9.0 | 20.2 | 7.4 |
| 0 2 2 | 3.4836 | 25.55 | 2 | 53.3 | 1.8 | 15.7 | 4.5 |
| 1 1 2 | 3.3635 | 26.48 | 2 | 409.6 | 100.0 | 66.3 | 74.1 |
| 1 0 −2 | 3.2851 | 27.12 | 2 | 390.2 | 86.3 | 68.0 | 74.5 |
| 1 −1 1 | 3.1442 | 28.36 | 2 | 124.6 | 8.0 | 12.3 | 2.2 |
| 1 0 2 | 3.1197 | 28.59 | 2 | 257.3 | 33.5 | 52.7 | 40.5 |
| 0 1 3 | 3.0875 | 28.89 | 2 | 111.5 | 6.2 | 14.5 | 3.0 |
| 1 2 2 | 3.0733 | 29.03 | 2 | 199.4 | 19.5 | 44.7 | 28.2 |
| −1 1 2 | 3.0482 | 29.28 | 2 | 272.6 | 35.8 | 51.8 | 37.4 |
| 1 1 −2 | 3.0215 | 29.54 | 2 | 252.1 | 30.0 | 56.8 | 44.2 |
| 0 0 3 | 2.9827 | 29.93 | 2 | 126.5 | 7.3 | 18.8 | 4.7 |
| 0 2 3 | 2.7817 | 32.15 | 2 | 141.0 | 7.8 | 21.5 | 5.4 |
| 1 3 1 | 2.6858 | 33.33 | 2 | 120.3 | 5.3 | 12.6 | 1.7 |
| 1 −2 0 | 2.6655 | 33.60 | 2 | 195.6 | 13.7 | 37.7 | 15.3 |
| 0 3 0 | 2.6419 | 33.90 | 2 | 470.7 | 77.7 | 76.7 | 62.2 |
| 0 2 −2 | 2.6273 | 34.10 | 2 | 201.4 | 14.1 | 34.7 | 12.6 |
| 1 1 3 | 2.6211 | 34.18 | 2 | 73.6 | 1.9 | 22.9 | 5.5 |
| 0 3 2 | 2.6137 | 34.28 | 2 | 172.2 | 10.2 | 35.4 | 13.0 |
| 1 3 0 | 2.6079 | 34.36 | 2 | 197.5 | 13.3 | 42.8 | 18.9 |
| 1 −1 2 | 2.5911 | 34.59 | 2 | 413.7 | 57.5 | 73.5 | 55.1 |
| 0 1 −3 | 2.5671 | 34.92 | 2 | 140.7 | 6.5 | 22.1 | 4.9 |
| −1 2 2 | 2.5447 | 35.24 | 2 | 461.5 | 68.7 | 72.6 | 51.9 |
| 1 3 2 | 2.5384 | 35.33 | 2 | 459.7 | 67.8 | 79.5 | 62.0 |
| 1 2 −2 | 2.5138 | 35.69 | 2 | 457.0 | 65.5 | 76.1 | 55.8 |
| 1 −2 1 | 2.4156 | 37.19 | 2 | 147.9 | 6.3 | 16.6 | 2.4 |
| 1 1 −3 | 2.3751 | 37.85 | 2 | 114.2 | 3.6 | 21.6 | 4.0 |
| 2 1 0 | 2.3730 | 37.88 | 2 | 491.7 | 66.5 | 96.6 | 80.7 |
| 0 1 4 | 2.3280 | 38.65 | 2 | 521.3 | 71.6 | 109.5 | 100.0 |
| 0 3 3 | 2.3224 | 38.74 | 2 | 129.0 | 4.4 | 36.6 | 11.1 |
| 2 1 1 | 2.3105 | 38.95 | 2 | 46.0 | 0.5 | 29.4 | 7.1 |
| 2 0 0 | 2.2882 | 39.35 | 2 | 126.9 | 4.1 | 17.4 | 2.4 |
| 2 1 −1 | 2.2772 | 39.54 | 2 | 126.2 | 4.0 | 24.5 | 4.8 |
| 2 0 −1 | 2.2448 | 40.14 | 2 | 133.8 | 4.3 | 22.6 | 4.0 |
| −1 2 3 | 2.2431 | 40.17 | 2 | 129.2 | 4.0 | 25.3 | 5.0 |
| 2 0 1 | 2.1899 | 41.19 | 2 | 58.1 | 0.8 | 25.2 | 4.7 |
| 2 1 2 | 2.1223 | 42.56 | 2 | 164.3 | 5.7 | 48.0 | 16.2 |
| 0 2 −3 | 2.1180 | 42.66 | 2 | 120.0 | 3.0 | 29.5 | 6.1 |
| 2 2 2 | 2.1089 | 42.85 | 2 | 171.2 | 6.1 | 40.3 | 11.2 |
| 1 −2 2 | 2.0989 | 43.06 | 2 | 262.2 | 14.2 | 39.4 | 10.7 |
| 1 4 1 | 2.0961 | 43.12 | 2 | 142.3 | 4.2 | 22.6 | 3.5 |
| 1 1 4 | 2.0957 | 43.13 | 2 | 149.1 | 4.6 | 43.1 | 12.7 |
| 1 2 4 | 2.0872 | 43.32 | 2 | 120.7 | 3.0 | 37.4 | 9.5 |
| 2 0 −2 | 2.0812 | 43.45 | 2 | 150.3 | 4.6 | 40.0 | 10.8 |
| 2 1 −2 | 2.0713 | 43.66 | 2 | 158.2 | 5.0 | 50.2 | 16.9 |
| −1 3 2 | 2.0713 | 43.66 | 2 | 227.1 | 10.3 | 37.1 | 9.2 |
| 1 2 −3 | 2.0682 | 43.73 | 2 | 92.8 | 1.7 | 43.9 | 12.9 |
| 1 −3 0 | 2.0628 | 43.85 | 2 | 110.6 | 2.4 | 34.8 | 8.1 |
| 2 −1 0 | 2.0574 | 43.97 | 2 | 264.5 | 13.8 | 67.5 | 30.2 |
| 1 4 2 | 2.0569 | 43.99 | 2 | 225.0 | 10.0 | 42.5 | 11.9 |
| 1 3 −2 | 2.0464 | 44.22 | 2 | 230.2 | 10.3 | 42.9 | 12.1 |
| 0 3 −2 | 2.0409 | 44.35 | 2 | 84.6 | 1.4 | 48.8 | 15.5 |
| 1 4 0 | 2.0252 | 44.71 | 2 | 66.1 | 0.8 | 34.9 | 7.8 |
| 2 3 0 | 2.0150 | 44.95 | 2 | 308.4 | 17.9 | 49.6 | 15.7 |
| 0 1 −4 | 2.0122 | 45.02 | 2 | 259.7 | 12.6 | 59.1 | 22.2 |
| 0 3 4 | 2.0024 | 45.25 | 2 | 276.0 | 14.1 | 45.0 | 12.8 |
| 2 0 2 | 1.9958 | 45.41 | 2 | 59.2 | 0.6 | 34.3 | 7.4 |
| 0 4 0 | 1.9814 | 45.76 | 2 | 220.2 | 8.7 | 96.6 | 57.7 |
| 1 0 4 | 1.9700 | 46.03 | 2 | 102.5 | 1.9 | 37.2 | 8.4 |
| 2 3 2 | 1.9631 | 46.21 | 2 | 58.6 | 0.6 | 33.5 | 6.8 |
| −2 1 2 | 1.9593 | 46.30 | 2 | 59.5 | 0.6 | 27.1 | 4.5 |
| 2 −1 1 | 1.9552 | 46.40 | 2 | 63.9 | 0.7 | 31.5 | 6.0 |
| −1 2 4 | 1.9316 | 47.01 | 2 | 56.9 | 0.5 | 37.1 | 8.1 |
| −1 3 3 | 1.9260 | 47.15 | 2 | 67.8 | 0.8 | 29.8 | 5.2 |
| 1 4 3 | 1.9242 | 47.20 | 2 | 53.5 | 0.5 | 36.2 | 7.7 |
| 0 4 3 | 1.9124 | 47.51 | 2 | 85.1 | 1.2 | 39.0 | 8.8 |
| 2 2 3 | 1.9010 | 47.81 | 2 | 49.2 | 0.4 | 27.8 | 4.4 |
| 2 3 −1 | 1.8995 | 47.85 | 2 | 110.8 | 2.0 | 40.8 | 9.6 |
| 2 1 3 | 1.8841 | 48.26 | 2 | 99.5 | 1.6 | 36.9 | 7.7 |
| −2 2 1 | 1.8103 | 50.37 | 2 | 97.4 | 1.4 | 48.5 | 12.4 |
| −2 1 3 | 1.7958 | 50.80 | 2 | 44.5 | 0.3 | 26.4 | 3.6 |
| 2 −1 2 | 1.7906 | 50.96 | 2 | 188.4 | 5.0 | 23.9 | 2.9 |
| 2 −2 0 | 1.7865 | 51.08 | 2 | 357.2 | 17.9 | 27.0 | 3.7 |
| 2 0 3 | 1.7718 | 51.54 | 2 | 91.5 | 1.2 | 29.9 | 4.5 |
| 0 2 −4 | 1.7515 | 52.18 | 2 | 365.3 | 17.9 | 24.7 | 3.0 |
| 2 4 0 | 1.7450 | 52.39 | 2 | 322.6 | 13.8 | 34.7 | 5.9 |
| 0 4 4 | 1.7418 | 52.49 | 2 | 369.2 | 18.0 | 39.5 | 7.7 |
| 2 3 −2 | 1.7329 | 52.79 | 2 | 91.9 | 1.1 | 27.3 | 3.6 |
| −1 4 2 | 1.7061 | 53.68 | 2 | 67.0 | 0.6 | 31.7 | 4.8 |
| 1 5 1 | 1.6942 | 54.09 | 2 | 96.7 | 1.2 | 30.9 | 4.5 |
| 2 2 4 | 1.6818 | 54.52 | 2 | 365.3 | 16.2 | 69.4 | 22.2 |
| 1 −4 0 | 1.6641 | 55.15 | 2 | 181.3 | 3.9 | 34.0 | 5.2 |
| −1 2 5 | 1.6614 | 55.25 | 2 | 107.0 | 1.3 | 29.3 | 3.9 |
| 2 1 4 | 1.6521 | 55.58 | 2 | 184.8 | 4.0 | 60.3 | 16.3 |
| 2 4 −1 | 1.6505 | 55.64 | 2 | 108.3 | 1.4 | 28.4 | 3.6 |
| 0 4 −2 | 1.6504 | 55.65 | 2 | 163.9 | 3.1 | 41.1 | 7.5 |
| 0 5 2 | 1.6443 | 55.87 | 2 | 171.9 | 3.4 | 30.2 | 4.1 |
| 2 0 −4 | 1.6426 | 55.93 | 2 | 420.0 | 20.2 | 79.9 | 28.3 |
| 0 5 1 | 1.6408 | 56.00 | 2 | 67.2 | 0.5 | 33.3 | 4.9 |
| 1 5 0 | 1.6386 | 56.08 | 2 | 173.5 | 3.4 | 28.3 | 3.5 |
| 2 3 4 | 1.6382 | 56.10 | 2 | 85.6 | 0.8 | 53.2 | 12.5 |
| −2 1 4 | 1.6124 | 57.08 | 2 | 120.0 | 1.6 | 55.5 | 13.2 |
| 2 1 −4 | 1.6044 | 57.38 | 2 | 100.6 | 1.1 | 48.9 | 10.2 |
| 0 5 3 | 1.5946 | 57.77 | 2 | 115.6 | 1.4 | 32.6 | 4.5 |
| 0 5 0 | 1.5851 | 58.15 | 2 | 183.0 | 3.5 | 75.3 | 23.7 |
| 2 −2 2 | 1.5721 | 58.68 | 2 | 187.3 | 3.6 | 14.8 | 0.9 |
| 2 0 4 | 1.5598 | 59.19 | 2 | 287.9 | 8.3 | 11.5 | 0.5 |
| 1 −2 4 | 1.5558 | 59.35 | 2 | 195.6 | 3.8 | 14.0 | 0.8 |
| −2 3 2 | 1.5518 | 59.52 | 2 | 198.3 | 3.9 | 18.8 | 1.4 |
| 2 4 4 | 1.5367 | 60.17 | 2 | 341.4 | 11.3 | 51.4 | 10.5 |
| 2 5 2 | 1.5351 | 60.24 | 2 | 196.2 | 3.7 | 18.2 | 1.3 |
| 3 0 0 | 1.5254 | 60.66 | 2 | 195.4 | 3.6 | 27.5 | 3.0 |
| −2 2 4 | 1.5241 | 60.72 | 2 | 262.6 | 6.6 | 37.7 | 5.5 |
| 2 4 −2 | 1.5237 | 60.74 | 2 | 186.9 | 3.3 | 31.5 | 3.9 |
| 2 2 −4 | 1.5108 | 61.31 | 2 | 290.0 | 7.8 | 30.7 | 3.6 |
| 3 2 2 | 1.5087 | 61.40 | 2 | 401.6 | 14.9 | 50.9 | 10.0 |
| 3 3 0 | 1.5058 | 61.54 | 2 | 188.9 | 3.3 | 33.6 | 4.3 |
| 0 5 4 | 1.5047 | 61.58 | 2 | 200.1 | 3.7 | 8.8 | 0.3 |
| 3 1 −2 | 1.4872 | 62.39 | 2 | 347.0 | 10.8 | 34.3 | 4.4 |
| 1 2 6 | 1.4855 | 62.47 | 2 | 362.0 | 11.7 | 55.7 | 11.6 |
| −1 1 6 | 1.4650 | 63.45 | 2 | 345.9 | 10.3 | 42.9 | 6.8 |
| 1 −4 2 | 1.4455 | 64.40 | 2 | 323.7 | 8.7 | 43.8 | 6.9 |
| −1 2 6 | 1.4411 | 64.62 | 2 | 157.1 | 2.0 | 31.4 | 3.5 |
| −1 5 2 | 1.4346 | 64.95 | 2 | 367.4 | 11.1 | 51.9 | 9.5 |
| 2 −1 4 | 1.4323 | 65.07 | 2 | 250.4 | 5.1 | 76.5 | 20.7 |
| 3 −1 0 | 1.4291 | 65.23 | 2 | 204.6 | 3.4 | 69.0 | 16.8 |
| 1 6 2 | 1.4225 | 65.57 | 2 | 348.0 | 9.7 | 31.5 | 3.5 |
| 3 0 2 | 1.4216 | 65.62 | 2 | 201.3 | 3.2 | 31.5 | 3.5 |
| 1 5 −2 | 1.4207 | 65.66 | 2 | 340.6 | 9.3 | 60.8 | 12.9 |
| 2 5 4 | 1.4055 | 66.47 | 2 | 217.0 | 3.7 | 64.4 | 14.2 |
| −2 3 4 | 1.4028 | 66.62 | 2 | 315.8 | 7.7 | 85.2 | 24.8 |
| 3 4 0 | 1.4023 | 66.64 | 2 | 214.6 | 3.6 | 54.5 | 10.2 |
| −3 1 2 | 1.4019 | 66.66 | 2 | 256.4 | 5.1 | 47.1 | 7.6 |
| 2 4 5 | 1.4007 | 66.73 | 2 | 149.5 | 1.7 | 33.0 | 3.7 |
| 3 4 2 | 1.3987 | 66.83 | 2 | 270.8 | 5.7 | 48.5 | 8.0 |
| 0 1 −6 | 1.3970 | 66.92 | 2 | 221.5 | 3.8 | 75.4 | 19.3 |
| 1 0 6 | 1.3969 | 66.93 | 2 | 246.5 | 4.7 | 49.6 | 8.3 |
| 0 4 6 | 1.3908 | 67.26 | 2 | 180.1 | 2.5 | 53.3 | 9.6 |
| 1 −5 0 | 1.3880 | 67.42 | 2 | 253.7 | 4.9 | 54.4 | 10.0 |
| 2 3 −4 | 1.3872 | 67.46 | 2 | 281.1 | 6.0 | 76.1 | 19.5 |
| 1 4 6 | 1.3852 | 67.57 | 2 | 304.8 | 7.0 | 51.4 | 8.9 |
| 3 3 −2 | 1.3831 | 67.69 | 2 | 292.4 | 6.4 | 63.0 | 13.3 |
| 0 5 −2 | 1.3788 | 67.93 | 2 | 267.5 | 5.3 | 50.3 | 8.4 |
| −1 3 6 | 1.3750 | 68.14 | 2 | 318.5 | 7.5 | 58.9 | 11.5 |
| 2 −3 2 | 1.3747 | 68.16 | 2 | 166.7 | 2.1 | 34.3 | 3.9 |
| 0 6 2 | 1.3744 | 68.17 | 2 | 231.7 | 4.0 | 43.8 | 6.3 |
| 1 1 −6 | 1.3732 | 68.24 | 2 | 283.6 | 5.9 | 37.1 | 4.5 |
| 1 6 0 | 1.3699 | 68.43 | 2 | 256.8 | 4.8 | 44.5 | 6.5 |
| 1 −3 4 | 1.3626 | 68.85 | 2 | 214.7 | 3.3 | 48.3 | 7.6 |

### Limits

As a test, six supercells were drawn from the harmonic phonons' own distribution of displacements, with zero-point motion. This is the rms force that the harmonic constants miss in them, as a share of the whole, at the first of 100, 300 and 600 K where it passes 40%. A large share need not shift an element's mean frequency much.

| T (K) | All atoms of S5 | H | Ho | Re |
| --- | --- | --- | --- | --- |
| 100 | 36% | 35% | 45% | 37% |
| 600 | 43% | 45% | 60% | 38% |

Texture, absorption, anomalous scattering and diffuse scattering are left out. In S5 43% of the rms force at 600 K isn't harmonic, so its values at that temperature and above are rough. For Ho in S5 45% of the rms force isn't harmonic at 100 K, so that element's motion is rough from there. No separate long-range electric term is added to the phonons, so the splitting of longitudinal from transverse optical modes is missing at Γ and rough near it. Ordinary hydrogen gives neutrons a large incoherent background, and the deuteride's strengths would differ.
